# Simulated properties of Co3Mo5F26, polymorph F1 (part 2 of 3)

The nominal charges in Co3Mo5F26 are Co +2, Mo +4 and F -1. A structure search gave the polymorphs and their orderings their names. “The learned potential” is the interatomic potential of that search. PET-MAD and PET-OMat are open learned potentials, and are named wherever they're used. Our DFT code, like VASP, is a plane-wave DFT code. These logs supplement a report on the compound, whose other calculations supply the inputs that aren't derived here.

F1-1, one ordering of polymorph F1, as relaxed in r²SCAN+rVV10 with no U, in fractional coordinates:
P-1; a 5.042, b 7.422, c 12.118, α 105.5, β 92.6, γ 91.8
Co 2i 0.526 0.644 0.729
Co 1b 0.000 0.000 0.500
Mo 2i 0.526 0.152 0.734
Mo 1g 0.000 0.500 0.500
Mo 2i 0.952 0.228 0.041
F 2i 0.354 0.669 0.884
F 2i 0.235 0.264 0.810
F 2i 0.140 0.230 0.188
F 2i 0.270 0.816 0.109
F 2i 0.324 0.607 0.274
F 2i 0.808 0.481 0.348
F 2i 0.665 0.877 0.418
F 2i 0.830 0.030 0.652
F 2i 0.144 0.748 0.507
F 2i 0.205 0.034 0.960
F 2i 0.398 0.901 0.736
F 2i 0.189 0.422 0.039
F 2i 0.306 0.385 0.423
Co has 6 F at 1.97–2.07 Å; Mo has 6 F at 1.84–2.07 Å.
By those neighbours, no two Co share an anion; the Mo polyhedra share corners and edges with one another and form isolated groups. All the bonds between cations and anions together form a three-dimensional network.

A calculation below may use another cell or other axes, or relax the structure again.

## Thermal expansion and heat capacity of polymorph F1

The phonons here are calculated in the learned interatomic potential that was used for the structure search.

A harmonic crystal doesn't expand. A real one does because its frequencies change with strain, so that straining it can lower the phonons' free energy at the cost of some elastic energy. Two routes are taken. The first expands to first order about the static structure, which gives every direction. The second finds the least of the free energy over several volumes, which also gives the bulk modulus against temperature, but it keeps the static shape of the cell at each volume. Neither includes the change of frequency that the phonons' own amplitudes bring.

Polymorph F1's values are those of ordering F1-1 (P-1, 34 atoms) alone. It stands for 100% of the weight at 300 K, which is its own and that of any other orderings that weren't calculated and are assigned to it. It is periodic, so disorder among the sites isn't included.

### Polymorph F1

The ordering (P-1, 34 atoms) was taken from DFT and relaxed again in the learned potential, since phonons need a structure at rest in the forces that are used. Its volume went from 12.822 to 13.211 Å³ per atom, a change of 3.0%, and the furthest that an atom moved within the cell was 0.115 Å. The conventional cell is then a = 5.087, b = 7.537 and c = 12.282 Å, with α = 107.0°, β = 93.3° and γ = 91.5°.

The force constants come from moving each of the 34 atoms of the primitive cell by ±0.02 Å along three axes, in a supercell of 2890 atoms. On a mesh of 12×8×6 wave vectors, which avoids Γ, the frequencies reach 21.98 THz and average 8.88 THz. The lowest is 0.23 THz, so none is imaginary.

The mesh's modes are spread as follows, per atom of the crystal. Each mode is divided among the elements by their shares of its kinetic energy.

| Frequency (THz) | All | F | Co | Mo |
| --- | --- | --- | --- | --- |
| 0.00 to 0.73 | 0.0051 | 0.0022 | 0.0008 | 0.0021 |
| 0.73 to 1.47 | 0.0384 | 0.0169 | 0.0053 | 0.0162 |
| 1.47 to 2.20 | 0.1182 | 0.0544 | 0.0147 | 0.0490 |
| 2.20 to 2.93 | 0.1709 | 0.0982 | 0.0172 | 0.0555 |
| 2.93 to 3.66 | 0.1986 | 0.1540 | 0.0147 | 0.0299 |
| 3.66 to 4.40 | 0.1771 | 0.1423 | 0.0162 | 0.0186 |
| 4.40 to 5.13 | 0.2231 | 0.1716 | 0.0292 | 0.0224 |
| 5.13 to 5.86 | 0.2301 | 0.1778 | 0.0315 | 0.0207 |
| 5.86 to 6.60 | 0.1993 | 0.1593 | 0.0208 | 0.0193 |
| 6.60 to 7.33 | 0.2076 | 0.1722 | 0.0154 | 0.0201 |
| 7.33 to 8.06 | 0.1292 | 0.0997 | 0.0107 | 0.0188 |
| 8.06 to 8.79 | 0.1497 | 0.1246 | 0.0098 | 0.0153 |
| 8.79 to 9.53 | 0.1388 | 0.0976 | 0.0255 | 0.0157 |
| 9.53 to 10.26 | 0.0988 | 0.0615 | 0.0203 | 0.0169 |
| 10.26 to 10.99 | 0.0500 | 0.0263 | 0.0153 | 0.0084 |
| 10.99 to 11.73 | 0.0366 | 0.0199 | 0.0103 | 0.0064 |
| 11.73 to 12.46 | 0.0344 | 0.0261 | 0.0039 | 0.0044 |
| 12.46 to 13.19 | 0.0294 | 0.0288 | 0.0000 | 0.0006 |
| 13.92 to 14.66 | 0.0294 | 0.0246 | 0.0001 | 0.0047 |
| 14.66 to 15.39 | 0.0893 | 0.0794 | 0.0003 | 0.0095 |
| 15.39 to 16.12 | 0.1364 | 0.1142 | 0.0005 | 0.0217 |
| 16.12 to 16.86 | 0.1039 | 0.0873 | 0.0006 | 0.0159 |
| 16.86 to 17.59 | 0.1349 | 0.1229 | 0.0010 | 0.0109 |
| 17.59 to 18.32 | 0.0650 | 0.0592 | 0.0004 | 0.0053 |
| 18.32 to 19.05 | 0.0212 | 0.0194 | 0.0000 | 0.0018 |
| 19.05 to 19.79 | 0.0653 | 0.0566 | 0.0000 | 0.0086 |
| 19.79 to 20.52 | 0.0512 | 0.0423 | 0.0001 | 0.0088 |
| 20.52 to 21.25 | 0.0247 | 0.0201 | 0.0000 | 0.0046 |
| 21.25 to 21.98 | 0.0435 | 0.0346 | 0.0000 | 0.0088 |

#### Heat capacity and entropy

With x = hν/kT, a mode adds k·x²eˣ/(eˣ − 1)² to the heat capacity, k[x/(eˣ − 1) − ln(1 − e⁻ˣ)] to the entropy, and hν/2 + kT ln(1 − e⁻ˣ) to the free energy. These are averaged over the mesh, and given per atom. The mean square frequency is 110.28 THz², which corresponds to a Debye temperature of (h/k)·√(5⟨ν²⟩/3) = 651 K.

| T (K) | Free energy (meV) | Energy (meV) | Entropy (k) | Cv (k) | Cv (J/(g K)) |
| --- | --- | --- | --- | --- | --- |
| 0 | 55.09 | 55.09 | 0.0000 | 0.0000 | 0.0000 |
| 30 | 55.03 | 55.23 | 0.0769 | 0.1937 | 0.0476 |
| 40 | 54.94 | 55.46 | 0.1527 | 0.3441 | 0.0846 |
| 50 | 54.77 | 55.83 | 0.2470 | 0.5078 | 0.1248 |
| 75 | 53.94 | 57.36 | 0.5298 | 0.9067 | 0.2228 |
| 100 | 52.47 | 59.69 | 0.8382 | 1.2418 | 0.3051 |
| 125 | 50.33 | 62.67 | 1.1455 | 1.5128 | 0.3717 |
| 150 | 47.54 | 66.17 | 1.4415 | 1.7345 | 0.4262 |
| 200 | 40.13 | 74.41 | 1.9895 | 2.0702 | 0.5087 |
| 250 | 30.48 | 83.86 | 2.4780 | 2.3027 | 0.5658 |
| 300 | 18.85 | 94.16 | 2.9130 | 2.4650 | 0.6057 |
| 350 | 5.44 | 105.04 | 3.3021 | 2.5802 | 0.6340 |
| 400 | −9.55 | 116.34 | 3.6524 | 2.6637 | 0.6545 |
| 450 | −25.98 | 127.96 | 3.9699 | 2.7255 | 0.6697 |
| 500 | −43.72 | 139.81 | 4.2596 | 2.7723 | 0.6812 |
| 600 | −82.69 | 164.00 | 4.7712 | 2.8367 | 0.6970 |
| 700 | −125.75 | 188.63 | 5.2118 | 2.8776 | 0.7071 |
| 800 | −172.36 | 213.56 | 5.5979 | 2.9051 | 0.7138 |
| 900 | −222.10 | 238.68 | 5.9413 | 2.9243 | 0.7185 |
| 1000 | −274.66 | 263.94 | 6.2501 | 2.9383 | 0.7220 |

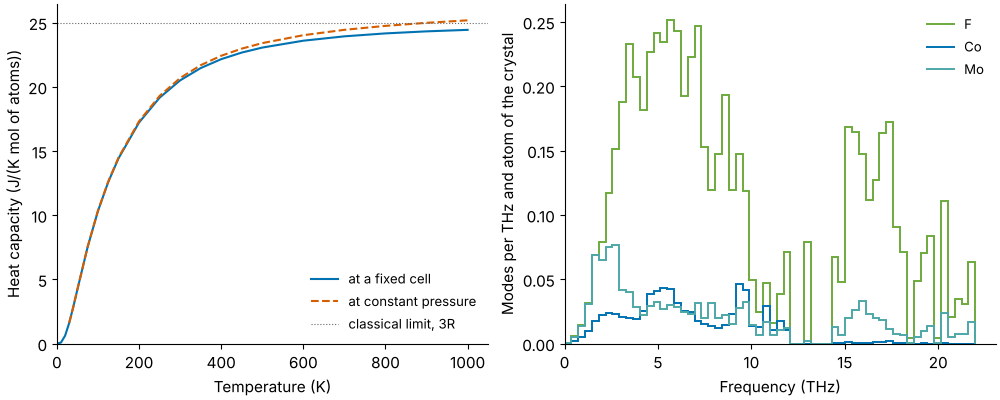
The lattice's heat capacity in F1 (left), and the density of the phonons from which it comes, divided among the elements by their shares of each mode's kinetic energy (right).

#### Stiffness

The cell was strained by ±0.6% in each of the six Voigt directions, with shears as engineering strains, and its atoms were relaxed each time. x, y and z are the Cartesian axes in which the conventional cell's unit vectors are a = (1.000, 0.003, −0.005), b = (−0.029, 1.000, −0.012), c = (−0.051, −0.282, 0.958). Stresses are in GPa, and positive in tension.

| Strain | xx | yy | zz | yz | xz | xy | Energy (meV/atom) | Largest shift (Å) |
| --- | --- | --- | --- | --- | --- | --- | --- | --- |
| +xx | 0.311 | −0.045 | 0.252 | 0.028 | 0.055 | 0.000 | 0.080 | 0.015 |
| −xx | −0.321 | 0.041 | −0.261 | −0.028 | −0.055 | 0.000 | 0.081 | 0.015 |
| +yy | −0.045 | 0.509 | −0.004 | 0.033 | 0.000 | −0.019 | 0.130 | 0.024 |
| −yy | 0.041 | −0.534 | −0.001 | −0.037 | 0.000 | 0.021 | 0.131 | 0.023 |
| +zz | 0.251 | −0.004 | 0.561 | 0.029 | 0.095 | 0.006 | 0.142 | 0.019 |
| −zz | −0.262 | 0.000 | −0.570 | −0.031 | −0.094 | −0.007 | 0.143 | 0.019 |
| +yz | 0.028 | 0.035 | 0.031 | 0.083 | −0.008 | 0.001 | 0.023 | 0.009 |
| −yz | −0.028 | −0.035 | −0.030 | −0.083 | 0.008 | −0.002 | 0.023 | 0.009 |
| +xz | 0.056 | 0.000 | 0.095 | −0.008 | 0.267 | 0.000 | 0.068 | 0.018 |
| −xz | −0.054 | 0.000 | −0.095 | 0.008 | −0.260 | −0.002 | 0.067 | 0.019 |
| +xy | −0.001 | −0.019 | 0.006 | 0.002 | 0.001 | 0.078 | 0.022 | 0.011 |
| −xy | 0.000 | 0.020 | −0.006 | −0.002 | −0.001 | −0.078 | 0.022 | 0.011 |

Each column of the stiffness is the difference between two such stresses over 0.012. So C₁₁ = (0.311 − (−0.321))/0.012 = 52.6 GPa. Making the matrix symmetric and giving it the relaxed structure's symmetry changes no entry by more than 0.1 GPa.

| C (GPa) | xx | yy | zz | yz | xz | xy |
| --- | --- | --- | --- | --- | --- | --- |
| xx | 52.6 | −7.2 | 42.7 | 4.7 | 9.2 | 0.0 |
| yy | −7.2 | 87.0 | −0.3 | 5.9 | 0.0 | −3.3 |
| zz | 42.7 | −0.3 | 94.2 | 5.1 | 15.8 | 1.0 |
| yz | 4.7 | 5.9 | 5.1 | 13.9 | −1.3 | 0.3 |
| xz | 9.2 | 0.0 | 15.8 | −1.3 | 43.9 | 0.2 |
| xy | 0.0 | −3.3 | 1.0 | 0.3 | 0.2 | 13.0 |

Its least eigenvalue is 12.0 GPa, so it resists every strain. Its inverse is the compliance S, and one over the sum of S's upper left nine entries is the static bulk modulus under even pressure, 26.1 GPa.

#### Grüneisen parameters

The force constants were calculated again in each of the twelve strained cells. A mode with eigenvector e and angular frequency ω then has γᵢ = −⟨e|∂D/∂εᵢ|e⟩/(2ω²) = −∂ln ω/∂εᵢ, where D is the dynamical matrix, and its volume parameter is the mean of γ along x, y and z. The optical modes at Γ are these. Modes within 0.005 THz share their mean. No separate long-range electric term is added to the phonons, so the splitting of longitudinal from transverse optical modes is missing at Γ and rough near it.

| Mode | THz | Mostly | γ xx | γ yy | γ zz | γ volume |
| --- | --- | --- | --- | --- | --- | --- |
| 4 | 1.55 | F 49% | 0.02 | 1.02 | −0.92 | 0.04 |
| 5 | 1.59 | Mo 46% | −0.69 | 1.44 | −1.45 | −0.23 |
| 6 | 2.00 | F 44% | 0.66 | −0.81 | 0.88 | 0.24 |
| 7 | 2.04 | Mo 44% | −0.52 | 0.95 | 0.46 | 0.29 |
| 8 | 2.34 | F 62% | 1.11 | −0.37 | 0.53 | 0.42 |
| 9 | 2.48 | F 58% | 1.07 | −0.28 | 1.68 | 0.82 |
| 10 | 2.53 | F 58% | 1.15 | 0.90 | 1.77 | 1.28 |
| 11 | 2.74 | Mo 41% | 0.32 | 1.29 | −0.41 | 0.40 |
| 12 | 2.90 | F 50% | 0.17 | −0.04 | 0.08 | 0.07 |
| 13 | 3.16 | F 88% | 1.54 | 1.77 | 0.98 | 1.43 |
| 14 | 3.27 | F 78% | 0.56 | 0.63 | 0.24 | 0.48 |
| 15 | 3.30 | F 78% | 2.00 | 0.75 | 1.51 | 1.42 |
| 16 | 3.44 | F 94% | 1.74 | 2.97 | 2.00 | 2.24 |
| 17 | 3.56 | F 77% | 0.45 | 0.42 | 0.83 | 0.57 |
| 18 | 3.70 | F 82% | 1.59 | 0.55 | 0.84 | 0.99 |
| 19 | 3.90 | F 78% | 0.41 | 1.55 | 0.68 | 0.88 |
| 20 | 3.91 | F 86% | 0.41 | 0.11 | 0.58 | 0.36 |
| 21 | 4.00 | F 97% | 1.67 | 1.98 | 2.04 | 1.90 |
| 22 | 4.02 | F 80% | −0.01 | 0.83 | −0.24 | 0.19 |
| 23 | 4.06 | F 77% | 0.82 | 1.07 | 0.76 | 0.88 |
| 24 | 4.35 | F 88% | 0.48 | 1.06 | 0.90 | 0.81 |
| 25 | 4.51 | F 71% | 0.92 | 0.51 | 0.38 | 0.60 |
| 26 | 4.57 | F 80% | −0.04 | 1.13 | 0.38 | 0.49 |
| 27 | 4.71 | F 77% | −0.36 | 0.30 | −0.01 | −0.02 |
| 28 | 4.82 | F 73% | −0.16 | 0.77 | 0.28 | 0.30 |
| 29 | 4.84 | F 79% | 0.59 | 0.15 | 1.13 | 0.62 |
| 30 | 4.94 | F 82% | 0.27 | 0.99 | 0.23 | 0.50 |
| 31 | 4.98 | F 79% | 0.38 | 0.68 | 0.02 | 0.36 |
| 32 | 5.18 | F 74% | 0.48 | 0.75 | 0.48 | 0.57 |
| 33 | 5.21 | F 87% | 0.51 | 0.77 | 0.41 | 0.56 |
| 34 | 5.26 | F 83% | 0.26 | 0.16 | −0.16 | 0.09 |
| 35 | 5.37 | F 82% | −0.22 | 0.07 | 0.29 | 0.05 |
| 36 | 5.47 | F 64% | −0.01 | 0.05 | 0.95 | 0.33 |
| 37 | 5.52 | F 75% | 0.06 | 0.58 | 0.29 | 0.31 |
| 38 | 5.52 | F 81% | 0.06 | 0.58 | 0.29 | 0.31 |
| 39 | 5.69 | F 82% | 0.43 | 0.77 | 0.53 | 0.58 |
| 40 | 5.77 | F 71% | 0.23 | 0.18 | 0.39 | 0.26 |
| 41 | 6.01 | F 88% | 0.39 | 0.43 | −0.02 | 0.27 |
| 42 | 6.17 | F 85% | 0.29 | 0.50 | 0.11 | 0.30 |
| 43 | 6.17 | F 83% | 0.29 | 0.50 | 0.11 | 0.30 |
| 44 | 6.24 | F 63% | 0.36 | 0.17 | 0.65 | 0.39 |
| 45 | 6.34 | F 83% | 0.62 | 0.85 | 0.81 | 0.76 |
| 46 | 6.43 | F 83% | 0.82 | −0.03 | 0.89 | 0.56 |
| 47 | 6.55 | F 71% | 0.61 | −0.38 | −0.51 | −0.10 |
| 48 | 6.66 | F 74% | 0.34 | 0.55 | 0.89 | 0.60 |
| 49 | 7.00 | F 90% | 0.57 | 0.22 | 0.23 | 0.34 |
| 50 | 7.03 | F 93% | 1.20 | 0.82 | 1.07 | 1.03 |
| 51 | 7.18 | F 93% | 1.34 | −0.05 | 1.46 | 0.92 |
| 52 | 7.19 | F 70% | 0.56 | 0.19 | 0.60 | 0.45 |
| 53 | 7.24 | F 91% | 1.18 | 0.44 | 1.05 | 0.89 |
| 54 | 7.38 | F 84% | 0.67 | −0.11 | 0.65 | 0.40 |
| 55 | 7.66 | F 76% | 0.55 | 0.42 | 1.25 | 0.74 |
| 56 | 7.82 | F 80% | 0.56 | 0.17 | 0.84 | 0.52 |
| 57 | 7.84 | F 77% | 0.63 | 0.50 | 0.22 | 0.45 |
| 58 | 8.12 | F 85% | 0.61 | 0.52 | 1.14 | 0.75 |
| 59 | 8.36 | F 80% | 0.49 | 0.60 | 0.56 | 0.55 |
| 60 | 8.38 | F 95% | 0.33 | 1.09 | 0.43 | 0.62 |
| 61 | 8.60 | F 90% | 1.28 | 0.75 | 1.49 | 1.17 |
| 62 | 8.63 | F 91% | 0.41 | 0.79 | 0.74 | 0.65 |
| 63 | 8.65 | F 78% | 0.27 | 0.10 | 1.23 | 0.53 |
| 64 | 8.90 | F 72% | 1.38 | 0.21 | 2.23 | 1.28 |
| 65 | 9.34 | F 60% | 0.34 | 1.59 | 0.90 | 0.94 |
| 66 | 9.37 | F 61% | 0.06 | 2.03 | 0.15 | 0.75 |
| 67 | 9.62 | F 59% | 0.73 | 0.64 | 0.88 | 0.75 |
| 68 | 9.64 | F 67% | 1.36 | 0.24 | 2.08 | 1.23 |
| 69 | 9.69 | F 55% | −0.55 | 3.13 | −0.40 | 0.73 |
| 70 | 9.69 | F 61% | 1.13 | 0.32 | 1.13 | 0.86 |
| 71 | 9.82 | F 54% | −0.63 | 3.37 | −0.38 | 0.79 |
| 72 | 10.49 | F 48% | 1.54 | −0.33 | 1.95 | 1.05 |
| 73 | 10.51 | F 57% | 1.39 | 0.09 | 1.56 | 1.01 |
| 74 | 11.40 | F 61% | 0.98 | 0.08 | 1.07 | 0.71 |
| 75 | 11.74 | F 74% | 0.40 | 0.49 | 0.73 | 0.54 |
| 76 | 12.87 | F 98% | 0.13 | 0.72 | 0.10 | 0.32 |
| 77 | 14.44 | F 85% | 0.40 | 0.23 | 0.39 | 0.34 |
| 78 | 14.77 | F 89% | 0.34 | −0.10 | 0.77 | 0.34 |
| 79 | 15.26 | F 95% | −0.02 | −0.79 | 0.68 | −0.04 |
| 80 | 15.41 | F 92% | 0.16 | −0.16 | 0.07 | 0.02 |
| 81 | 15.42 | F 90% | 0.28 | 0.09 | 0.52 | 0.30 |
| 82 | 15.76 | F 79% | 0.42 | 0.08 | 0.78 | 0.43 |
| 83 | 15.83 | F 81% | 0.64 | −0.13 | 1.47 | 0.66 |
| 84 | 15.85 | F 87% | 0.37 | −0.03 | 0.98 | 0.44 |
| 85 | 16.19 | F 93% | 0.00 | 0.38 | 0.64 | 0.34 |
| 86 | 16.29 | F 80% | −0.01 | 0.88 | 0.13 | 0.33 |
| 87 | 16.44 | F 82% | 0.09 | 0.47 | 0.25 | 0.27 |
| 88 | 16.46 | F 77% | −0.11 | 1.17 | 0.01 | 0.35 |
| 89 | 16.92 | F 85% | 0.38 | 0.03 | 0.56 | 0.32 |
| 90 | 17.14 | F 75% | −0.12 | 0.78 | 0.02 | 0.23 |
| 91 | 17.17 | F 95% | 0.10 | 0.38 | 0.44 | 0.31 |
| 92 | 17.29 | F 92% | 0.68 | −0.14 | 1.04 | 0.53 |
| 93 | 17.58 | F 91% | 0.63 | −0.01 | 0.97 | 0.53 |
| 94 | 17.72 | F 92% | 0.42 | −0.04 | 0.52 | 0.30 |
| 95 | 17.78 | F 89% | 0.55 | 0.14 | 0.91 | 0.53 |
| 96 | 18.85 | F 94% | 0.11 | 0.10 | 0.24 | 0.15 |
| 97 | 19.48 | F 84% | 0.20 | 0.07 | 0.13 | 0.14 |
| 98 | 19.67 | F 92% | 0.12 | 0.13 | 0.12 | 0.13 |
| 99 | 20.19 | F 84% | −0.06 | −0.07 | −0.07 | −0.07 |
| 100 | 20.29 | F 86% | 0.01 | 0.03 | −0.03 | 0.00 |
| 101 | 21.03 | F 82% | 0.11 | −0.20 | 0.16 | 0.02 |
| 102 | 21.80 | F 82% | 0.19 | −0.34 | 0.16 | 0.00 |

Over the whole mesh, with the branches numbered by frequency at each wave vector:

| Branch | Range (THz) | Mean γ | Its standard deviation | Heat capacity at 300 K (k) | Mostly |
| --- | --- | --- | --- | --- | --- |
| 1 | 0.23 to 1.82 | 0.34 | 0.38 | 0.996 | Mo 46% |
| 2 | 0.37 to 2.09 | 0.50 | 0.42 | 0.995 | F 45% |
| 3 | 0.39 to 2.23 | 0.63 | 0.53 | 0.994 | F 46% |
| 4 | 1.23 to 2.32 | 0.51 | 0.43 | 0.993 | F 47% |
| 5 | 1.53 to 2.45 | 0.50 | 0.35 | 0.991 | F 48% |
| 6 | 1.61 to 2.59 | 0.50 | 0.35 | 0.990 | F 50% |
| 7 | 1.89 to 2.65 | 0.56 | 0.33 | 0.989 | F 52% |
| 8 | 2.17 to 2.71 | 0.54 | 0.33 | 0.987 | F 56% |
| 9 | 2.38 to 2.80 | 0.64 | 0.35 | 0.986 | F 58% |
| 10 | 2.51 to 2.91 | 0.67 | 0.35 | 0.985 | F 58% |
| 11 | 2.61 to 3.02 | 0.77 | 0.33 | 0.983 | F 62% |
| 12 | 2.76 to 3.11 | 0.80 | 0.38 | 0.982 | F 66% |
| 13 | 2.94 to 3.21 | 0.87 | 0.30 | 0.980 | F 75% |
| 14 | 3.07 to 3.32 | 1.01 | 0.35 | 0.978 | F 79% |
| 15 | 3.13 to 3.44 | 1.12 | 0.41 | 0.977 | F 79% |
| 16 | 3.23 to 3.51 | 1.00 | 0.42 | 0.976 | F 79% |
| 17 | 3.38 to 3.63 | 0.97 | 0.37 | 0.974 | F 80% |
| 18 | 3.48 to 3.81 | 0.80 | 0.30 | 0.973 | F 79% |
| 19 | 3.58 to 3.89 | 0.78 | 0.24 | 0.971 | F 81% |
| 20 | 3.67 to 3.95 | 0.77 | 0.25 | 0.970 | F 82% |
| 21 | 3.76 to 4.09 | 0.66 | 0.30 | 0.968 | F 82% |
| 22 | 3.87 to 4.25 | 0.64 | 0.28 | 0.965 | F 81% |
| 23 | 3.94 to 4.42 | 0.47 | 0.22 | 0.963 | F 79% |
| 24 | 4.08 to 4.50 | 0.49 | 0.19 | 0.961 | F 78% |
| 25 | 4.29 to 4.67 | 0.44 | 0.16 | 0.959 | F 78% |
| 26 | 4.38 to 4.80 | 0.41 | 0.16 | 0.957 | F 78% |
| 27 | 4.43 to 4.89 | 0.43 | 0.15 | 0.955 | F 75% |
| 28 | 4.57 to 4.95 | 0.45 | 0.16 | 0.953 | F 74% |
| 29 | 4.61 to 5.00 | 0.44 | 0.15 | 0.952 | F 78% |
| 30 | 4.75 to 5.12 | 0.41 | 0.14 | 0.950 | F 78% |
| 31 | 4.85 to 5.21 | 0.38 | 0.15 | 0.948 | F 77% |
| 32 | 4.93 to 5.31 | 0.36 | 0.15 | 0.946 | F 77% |
| 33 | 5.01 to 5.38 | 0.36 | 0.14 | 0.944 | F 76% |
| 34 | 5.10 to 5.45 | 0.37 | 0.12 | 0.942 | F 76% |
| 35 | 5.20 to 5.56 | 0.35 | 0.15 | 0.940 | F 77% |
| 36 | 5.30 to 5.63 | 0.37 | 0.12 | 0.938 | F 78% |
| 37 | 5.41 to 5.72 | 0.32 | 0.12 | 0.936 | F 77% |
| 38 | 5.50 to 5.84 | 0.33 | 0.12 | 0.934 | F 77% |
| 39 | 5.60 to 5.90 | 0.41 | 0.14 | 0.932 | F 78% |
| 40 | 5.72 to 5.98 | 0.43 | 0.14 | 0.930 | F 78% |
| 41 | 5.79 to 6.09 | 0.40 | 0.13 | 0.928 | F 80% |
| 42 | 5.91 to 6.14 | 0.36 | 0.14 | 0.926 | F 80% |
| 43 | 6.03 to 6.25 | 0.38 | 0.16 | 0.923 | F 80% |
| 44 | 6.12 to 6.51 | 0.36 | 0.16 | 0.920 | F 79% |
| 45 | 6.21 to 6.61 | 0.41 | 0.14 | 0.917 | F 81% |
| 46 | 6.35 to 6.71 | 0.33 | 0.11 | 0.915 | F 79% |
| 47 | 6.46 to 6.79 | 0.36 | 0.17 | 0.912 | F 79% |
| 48 | 6.59 to 6.90 | 0.45 | 0.16 | 0.909 | F 81% |
| 49 | 6.68 to 6.99 | 0.55 | 0.21 | 0.906 | F 85% |
| 50 | 6.79 to 7.13 | 0.64 | 0.20 | 0.903 | F 86% |
| 51 | 6.91 to 7.17 | 0.57 | 0.15 | 0.900 | F 83% |
| 52 | 7.07 to 7.29 | 0.62 | 0.17 | 0.897 | F 83% |
| 53 | 7.16 to 7.37 | 0.60 | 0.17 | 0.895 | F 83% |
| 54 | 7.26 to 7.48 | 0.72 | 0.28 | 0.893 | F 84% |
| 55 | 7.37 to 7.77 | 0.59 | 0.12 | 0.888 | F 80% |
| 56 | 7.47 to 7.93 | 0.77 | 0.13 | 0.883 | F 77% |
| 57 | 7.57 to 8.05 | 0.57 | 0.22 | 0.878 | F 74% |
| 58 | 7.84 to 8.20 | 0.60 | 0.20 | 0.874 | F 72% |
| 59 | 8.00 to 8.38 | 0.73 | 0.12 | 0.867 | F 80% |
| 60 | 8.28 to 8.49 | 0.73 | 0.12 | 0.863 | F 86% |
| 61 | 8.38 to 8.64 | 0.80 | 0.13 | 0.860 | F 86% |
| 62 | 8.46 to 8.76 | 0.86 | 0.14 | 0.856 | F 84% |
| 63 | 8.52 to 8.93 | 0.89 | 0.16 | 0.852 | F 81% |
| 64 | 8.79 to 9.11 | 1.01 | 0.18 | 0.846 | F 75% |
| 65 | 8.93 to 9.34 | 0.85 | 0.09 | 0.840 | F 73% |
| 66 | 9.07 to 9.45 | 0.88 | 0.08 | 0.835 | F 68% |
| 67 | 9.22 to 9.60 | 0.92 | 0.07 | 0.831 | F 65% |
| 68 | 9.28 to 9.83 | 0.85 | 0.07 | 0.827 | F 63% |
| 69 | 9.42 to 9.89 | 0.90 | 0.11 | 0.821 | F 62% |
| 70 | 9.63 to 10.05 | 0.92 | 0.16 | 0.817 | F 62% |
| 71 | 9.72 to 10.32 | 0.99 | 0.13 | 0.809 | F 65% |
| 72 | 10.39 to 11.07 | 1.05 | 0.04 | 0.788 | F 53% |
| 73 | 10.52 to 11.23 | 0.97 | 0.03 | 0.781 | F 49% |
| 74 | 11.37 to 11.91 | 0.82 | 0.07 | 0.756 | F 53% |
| 75 | 11.68 to 11.94 | 0.42 | 0.06 | 0.748 | F 83% |
| 76 | 12.85 to 12.87 | 0.32 | 0.00 | 0.711 | F 98% |
| 77 | 14.35 to 14.59 | 0.33 | 0.01 | 0.652 | F 84% |
| 78 | 14.77 to 15.12 | 0.35 | 0.04 | 0.634 | F 88% |
| 79 | 15.14 to 15.33 | 0.09 | 0.07 | 0.623 | F 91% |
| 80 | 15.25 to 15.48 | 0.18 | 0.12 | 0.619 | F 89% |
| 81 | 15.33 to 15.69 | 0.30 | 0.12 | 0.614 | F 86% |
| 82 | 15.50 to 15.78 | 0.39 | 0.09 | 0.608 | F 84% |
| 83 | 15.60 to 15.96 | 0.37 | 0.12 | 0.603 | F 86% |
| 84 | 15.66 to 16.15 | 0.47 | 0.09 | 0.599 | F 81% |
| 85 | 15.88 to 16.37 | 0.36 | 0.08 | 0.592 | F 79% |
| 86 | 16.03 to 16.47 | 0.35 | 0.05 | 0.583 | F 83% |
| 87 | 16.36 to 16.70 | 0.35 | 0.06 | 0.576 | F 84% |
| 88 | 16.49 to 16.83 | 0.32 | 0.05 | 0.569 | F 86% |
| 89 | 16.74 to 17.15 | 0.29 | 0.06 | 0.561 | F 90% |
| 90 | 16.91 to 17.27 | 0.32 | 0.08 | 0.556 | F 89% |
| 91 | 17.04 to 17.35 | 0.35 | 0.09 | 0.551 | F 90% |
| 92 | 17.25 to 17.54 | 0.41 | 0.10 | 0.544 | F 92% |
| 93 | 17.38 to 17.65 | 0.37 | 0.10 | 0.539 | F 95% |
| 94 | 17.69 to 18.07 | 0.42 | 0.05 | 0.527 | F 91% |
| 95 | 17.79 to 18.17 | 0.43 | 0.04 | 0.523 | F 90% |
| 96 | 18.63 to 19.52 | 0.11 | 0.02 | 0.487 | F 89% |
| 97 | 19.00 to 19.71 | 0.15 | 0.03 | 0.476 | F 87% |
| 98 | 19.30 to 19.84 | 0.13 | 0.04 | 0.469 | F 87% |
| 99 | 20.14 to 20.48 | −0.04 | 0.02 | 0.443 | F 83% |
| 100 | 20.25 to 20.62 | −0.03 | 0.02 | 0.439 | F 81% |
| 101 | 21.01 to 21.60 | 0.04 | 0.02 | 0.413 | F 81% |
| 102 | 21.68 to 21.98 | 0.03 | 0.02 | 0.394 | F 79% |

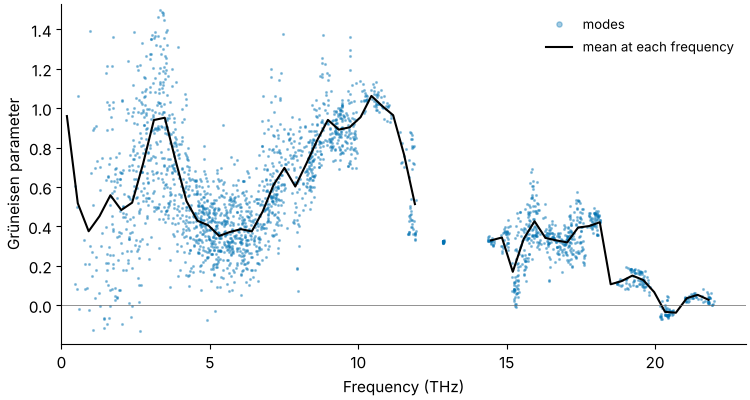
The volume Grüneisen parameters of 2,500 modes of F1 picked at random from the mesh, of which 17 lie outside the plot. A positive one softens as the crystal swells. Modes with a negative one hold 2.1% of the heat capacity at 300 K.

#### Expansion to first order

Warming at a fixed cell builds up a thermal pressure, positive in compression, whose slope with temperature is Σ c·γᵢ/V over the modes, where c is a mode's heat capacity. Letting the cell yield turns that into α = S·Σ c·γ/V. At 300 K, Cv = 2.4650 k per atom and V = 13.211 Å³ per atom, so Cv/V = 2.5762 MPa/K.

| Direction | γ, weighted by heat capacity | Thermal pressure's slope (MPa/K) | α (10⁻⁶/K) |
| --- | --- | --- | --- |
| xx | 0.514 | 1.325 | 25.28 |
| yy | 0.565 | 1.456 | 19.98 |
| zz | 0.591 | 1.522 | 7.81 |
| yz | 0.035 | 0.091 | −14.71 |
| xz | −0.090 | −0.232 | −13.82 |
| xy | −0.006 | −0.015 | 3.87 |

The first three add up to a volume coefficient of 53.1×10⁻⁶/K, and the shears are engineering strains. The tensor's principal values are 3.0, 20.2, 29.9×10⁻⁶/K. Zero-point motion alone swells the static cell by 0.92% in volume. The heat capacity at constant pressure adds T·V·α·C·α, which is 0.0219 k per atom at 300 K.

| T (K) | γ = αBV/Cv | α along a (10⁻⁶/K) | along b | along c | α volume | Volume over the static one (%) | Cp (J/(K mol of atoms)) |
| --- | --- | --- | --- | --- | --- | --- | --- |
| 30 | 0.759 | 3.65 | 2.28 | 1.20 | 5.87 | 0.926 | 1.611 |
| 40 | 0.733 | 6.06 | 3.92 | 2.00 | 10.08 | 0.934 | 2.862 |
| 50 | 0.703 | 8.32 | 5.54 | 2.90 | 14.27 | 0.946 | 4.225 |
| 75 | 0.655 | 13.07 | 9.21 | 5.25 | 23.74 | 0.994 | 7.548 |
| 100 | 0.632 | 16.63 | 12.14 | 7.33 | 31.37 | 1.063 | 10.347 |
| 125 | 0.615 | 19.20 | 14.35 | 8.98 | 37.20 | 1.149 | 12.616 |
| 150 | 0.600 | 21.04 | 15.98 | 10.23 | 41.58 | 1.248 | 14.478 |
| 200 | 0.573 | 23.33 | 18.09 | 11.90 | 47.41 | 1.472 | 17.310 |
| 250 | 0.553 | 24.60 | 19.31 | 12.90 | 50.88 | 1.718 | 19.285 |
| 300 | 0.539 | 25.36 | 20.05 | 13.53 | 53.07 | 1.979 | 20.677 |
| 350 | 0.529 | 25.84 | 20.53 | 13.95 | 54.52 | 2.248 | 21.677 |
| 400 | 0.521 | 26.17 | 20.86 | 14.23 | 55.52 | 2.523 | 22.413 |
| 450 | 0.516 | 26.40 | 21.09 | 14.44 | 56.24 | 2.803 | 22.968 |
| 500 | 0.512 | 26.57 | 21.26 | 14.59 | 56.77 | 3.085 | 23.398 |
| 600 | 0.507 | 26.79 | 21.49 | 14.79 | 57.48 | 3.657 | 24.014 |
| 700 | 0.503 | 26.92 | 21.62 | 14.91 | 57.92 | 4.234 | 24.433 |
| 800 | 0.501 | 27.01 | 21.72 | 15.00 | 58.21 | 4.815 | 24.740 |
| 900 | 0.500 | 27.07 | 21.78 | 15.05 | 58.41 | 5.398 | 24.978 |
| 1000 | 0.498 | 27.12 | 21.82 | 15.09 | 58.55 | 5.983 | 25.172 |

Under 30 K the mesh is too coarse for the few modes that count.

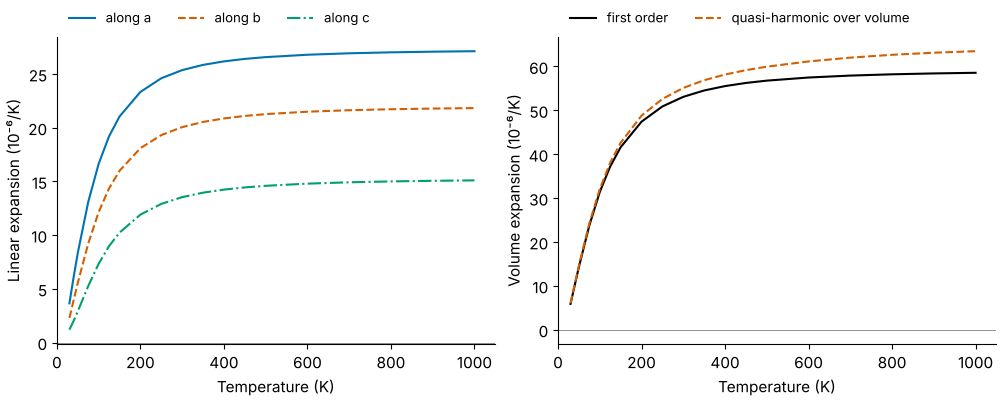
The coefficients of thermal expansion of F1, along the conventional cell's axes to first order (left) and of its volume (right). The quasi-harmonic curve ends where its least free energy leaves the volumes in the fit, or at 1,000 K.

#### The quasi-harmonic approximation over volume

At each of these volumes the cell's shape and the atoms were relaxed in the static potential, and the phonons were calculated again. Energies are in meV per atom, the static one being measured from the static minimum.

| Change (%) | Volume (Å³/atom) | Static energy | Static pressure (GPa) | Lowest mode (THz) | Mean (THz) | Phonons' free energy at 0 K | 300 K | 600 K | 900 K | In the fit |
| --- | --- | --- | --- | --- | --- | --- | --- | --- | --- | --- |
| −3.5 | 12.748 | 1.47 | 1.074 | 0.23 | 9.001 | 55.84 | 20.43 | −79.79 | −217.82 | yes |
| −2.0 | 12.946 | 0.46 | 0.572 | 0.23 | 8.947 | 55.50 | 19.73 | −81.07 | −219.72 | yes |
| −1.0 | 13.078 | 0.11 | 0.273 | 0.23 | 8.913 | 55.29 | 19.28 | −81.89 | −220.93 | yes |
| 0.0 | 13.211 | 0.00 | 0.000 | 0.23 | 8.880 | 55.09 | 18.85 | −82.69 | −222.10 | yes |
| 1.0 | 13.343 | 0.10 | −0.251 | 0.23 | 8.849 | 54.89 | 18.43 | −83.47 | −223.25 | yes |
| 2.0 | 13.475 | 0.41 | −0.481 | 0.22 | 8.819 | 54.71 | 18.02 | −84.22 | −224.37 | yes |
| 3.5 | 13.673 | 1.20 | −0.793 | 0.22 | 8.775 | 54.44 | 17.43 | −85.32 | −225.98 | yes |
| 5.0 | 13.871 | 2.36 | −1.072 | 0.22 | 8.734 | 54.18 | 16.86 | −86.38 | −227.55 | yes |
| 7.0 | 14.135 | 4.40 | −1.404 | 0.22 | 8.681 | 53.85 | 16.13 | −87.74 | −229.56 | yes |
| 9.5 | 14.466 | 7.69 | −1.780 | 0.22 | 8.617 | 53.45 | 15.25 | −89.37 | −231.97 | yes |

The static energy is fitted by a third-order Birch–Murnaghan curve, which gives the calculated pressures within 0.03 GPa, and the phonons' free energy by a parabola, which misses it at 300 K by at most 0.014 meV per atom. Their sum F is least at the equilibrium volume. There B = V·∂²F/∂V², α = (∂s/∂V)/B with s the entropy, and Cp = Cv + T·V·B·α².

| T (K) | Volume (Å³/atom) | B (GPa) | α volume (10⁻⁶/K) | The same to first order | Cp (J/(K mol of atoms)) |
| --- | --- | --- | --- | --- | --- |
| 0 | 13.3368 | 25.2 | 0.0 | 0.0 | 0.000 |
| 50 | 13.3403 | 25.2 | 14.6 | 14.3 | 4.266 |
| 75 | 13.3471 | 25.1 | 24.2 | 23.7 | 7.601 |
| 100 | 13.3566 | 25.0 | 32.0 | 31.4 | 10.405 |
| 125 | 13.3682 | 25.0 | 38.0 | 37.2 | 12.675 |
| 150 | 13.3815 | 24.8 | 42.6 | 41.6 | 14.535 |
| 200 | 13.4124 | 24.6 | 48.8 | 47.4 | 17.361 |
| 250 | 13.4467 | 24.3 | 52.6 | 50.9 | 19.330 |
| 300 | 13.4828 | 24.1 | 55.1 | 53.1 | 20.716 |
| 350 | 13.5206 | 23.8 | 56.9 | 54.5 | 21.710 |
| 400 | 13.5597 | 23.5 | 58.2 | 55.5 | 22.441 |
| 450 | 13.5996 | 23.2 | 59.2 | 56.2 | 22.992 |
| 500 | 13.6399 | 23.0 | 59.9 | 56.8 | 23.418 |
| 600 | 13.7228 | 22.5 | 61.1 | 57.5 | 24.026 |
| 700 | 13.8078 | 22.0 | 62.0 | 57.9 | 24.438 |
| 800 | 13.8941 | 21.5 | 62.7 | 58.2 | 24.737 |
| 900 | 13.9817 | 21.0 | 63.1 | 58.4 | 24.966 |
| 1000 | 14.0706 | 20.6 | 63.5 | 58.6 | 25.148 |

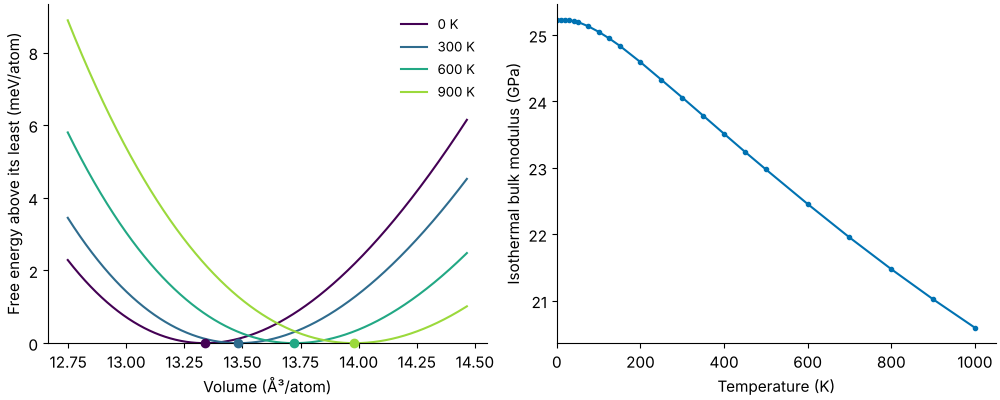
The fitted quasi-harmonic free energy of F1 against volume, each curve measured from its own lowest value, with a dot on each minimum that lies inside the range (left). The bulk modulus is the curvature at the minimum (right).

#### Error bars

The first-order calculation was repeated with a supercell of 1326 atoms, a mesh of 8×6×4 and strains of ±1.0%. Its lowest mode is 0.34 THz. At 300 K the two runs give the following.

| Run | α along a (10⁻⁶/K) | along b | along c | α volume | γ = αBV/Cv | Static B (GPa) | Cp (J/(K mol of atoms)) | Entropy (J/(K mol of atoms)) |
| --- | --- | --- | --- | --- | --- | --- | --- | --- |
| Main | 25.36 | 20.05 | 13.53 | 53.07 | 0.54 | 26.14 | 20.68 | 24.22 |
| Repeated | 25.25 | 20.09 | 13.85 | 53.18 | 0.54 | 26.18 | 20.68 | 24.22 |

The fit over volume was repeated without an outer volume.

| Fit | B (GPa) | α volume (10⁻⁶/K) |
| --- | --- | --- |
| All volumes | 24.06 | 55.10 |
| Without the smallest | 23.80 | 55.54 |
| Without the largest | 24.09 | 54.95 |

The potential was tested against r²SCAN+rVV10 (with 4 of the cell's spins up and 4 down, and U = 2.50 eV on Co and 1.30 eV on Mo, from the calculation of U) in a cell of 34 atoms of F1, at rest and with every atom moved at random by about 0.06 Å along each axis, one way and then the opposite way. The part of the forces that changes sign is harmonic, and the part that keeps its sign is anharmonic.

| Part | DFT's rms force (eV/Å) | The potential's over DFT's, by least squares | Rms miss |
| --- | --- | --- | --- |
| Harmonic | 1.3805 | 0.96 | 7% |
| Anharmonic | 0.4047 | 0.98 | 12% |

Scaling each set of constants to match DFT gives a further row. The expansion goes as the cubic constants over the square of the harmonic ones, γ as their plain ratio, B as the harmonic ones, and the entropy as −1.5R times their logarithm.

| Value | Source | Arithmetic | Change |
| --- | --- | --- | --- |
| Volume expansion, first order (10⁻⁶/K) | supercell, mesh and strain | 53.18 − 53.07 | 0.11 |
| Volume expansion, first order (10⁻⁶/K) | the two theories | 55.10 − 53.07 | 2.03 |
| Volume expansion, first order (10⁻⁶/K) | the potential against DFT | 53.07 × (0.96²/0.98 − 1) | −3.16 |
| Volume expansion, quasi-harmonic over volume (10⁻⁶/K) | the two theories | 53.07 − 55.10 | −2.03 |
| Volume expansion, quasi-harmonic over volume (10⁻⁶/K) | the fit's range | 55.54 − 55.10 | 0.44 |
| Volume expansion, quasi-harmonic over volume (10⁻⁶/K) | the potential against DFT | 55.10 × (0.96²/0.98 − 1) | −3.28 |
| Grüneisen parameter, αBV/Cv | supercell, mesh and strain | 0.54 − 0.54 | 0.00 |
| Grüneisen parameter, αBV/Cv | the two theories | 2.03 × 0.0101, which is BV/Cv in 10⁶ K | 0.02 |
| Grüneisen parameter, αBV/Cv | the potential against DFT | 0.54 × (0.96/0.98 − 1) | −0.01 |
| Cp (J/(K mol of atoms)) | supercell, mesh and strain | 20.68 − 20.68 | 0.00 |
| Cp (J/(K mol of atoms)) | the expansion's bar | 2 × 3.76/53.07 × 0.18, which is Cp − Cv | 0.03 |
| Vibrational entropy (J/(K mol of atoms)) | supercell, mesh and strain | 24.22 − 24.22 | 0.00 |
| Vibrational entropy (J/(K mol of atoms)) | the potential against DFT | 1.5R × ln 0.96 | −0.51 |
| Static bulk modulus (GPa) | supercell, mesh and strain | 26.18 − 26.14 | 0.04 |
| Static bulk modulus (GPa) | the potential against DFT | 26.14 × (1/0.96 − 1) | 1.09 |
| Bulk modulus, quasi-harmonic over volume (GPa) | the fit's range | 23.80 − 24.06 | −0.26 |
| Bulk modulus, quasi-harmonic over volume (GPa) | the potential against DFT | 24.06 × (1/0.96 − 1) | 1.00 |

A value's bar is the root of the sum of the squares of its changes, and at least one in the last place that is printed.

### The polymorph's values

| At 300 K | Value | Error bar | The bar covers |
| --- | --- | --- | --- |
| Volume expansion, first order (10⁻⁶/K) | 53.1 | ±3.8 | supercell, mesh and strain; the two theories; the potential against DFT |
| Volume expansion, quasi-harmonic over volume (10⁻⁶/K) | 55.1 | ±3.9 | the two theories; the fit's range; the potential against DFT |
| Grüneisen parameter, αBV/Cv | 0.54 | ±0.02 | supercell, mesh and strain; the two theories; the potential against DFT |
| Cp (J/(K mol of atoms)) | 20.68 | ±0.03 | supercell, mesh and strain; the expansion's bar |
| Vibrational entropy (J/(K mol of atoms)) | 24.22 | ±0.51 | supercell, mesh and strain; the potential against DFT |
| Static bulk modulus (GPa) | 26.1 | ±1.1 | supercell, mesh and strain; the potential against DFT |
| Bulk modulus, quasi-harmonic over volume (GPa) | 24.1 | ±1.0 | the fit's range; the potential against DFT |
| Cp (J/(g K)) | 0.611 | ±0.001 | supercell, mesh and strain; the expansion's bar |
| Debye temperature of the hot limit, from the mean square frequency (K) | 651 | not calculated | nothing |

The linear expansion of F1 at 300 K, to first order and in 10⁻⁶/K, is:

| Run | Along a | Along b | Along c | Least principal value | Middle | Greatest |
| --- | --- | --- | --- | --- | --- | --- |
| Main | 25.4 | 20.1 | 13.5 | 3.0 | 20.2 | 29.9 |
| Repeated with other settings | 25.2 | 20.1 | 13.9 | 2.9 | 20.2 | 30.0 |

As a test, six supercells were drawn from the harmonic phonons' own distribution of displacements, with zero-point motion. This is the rms force that the harmonic constants miss in them, as a share of the whole, at the first of 100, 300 and 600 K where it passes 40%. The test's supercell is smaller than the phonons', and has harmonic constants of its own. A large share need not shift an element's mean frequency much.

| T (K) | All atoms of F1 | F | Co | Mo |
| --- | --- | --- | --- | --- |
| 600 | 38% | 41% | 42% | 34% |

No bar covers anharmonicity beyond the quasi-harmonic level or the functional's error. The test against DFT enters only as overall ratios of the forces in a fixed cell, and strains nothing, so the potential's error can be far over these bars, most of all in the bulk modulus. The potential has no spins, so magnetic order, its heat capacity and its coupling to the lattice are left out. For Co in F1 42% of the rms force isn't harmonic at 600 K, so that element's motion is rough from there. No separate long-range electric term is added to the phonons, so the splitting of longitudinal from transverse optical modes is missing at Γ and rough near it. Values above room temperature assume that the phase survives.

## Optical properties of Co3Mo5F26 in polymorph F1

Values are for ordering F1-1 (P-1) alone. It stands for 100% of this polymorph's weight at 300 K, which includes any orderings that have no DFT of their own.

#### Set-up

The cell has 34 atoms, and these vectors in Å, which fix the axes x, y and z and all fractional coordinates: a₁ = (5.0420, -0.0002, 0.0021); a₂ = (-0.2329, 7.4182, -0.0001); a₃ = (-0.5507, -3.2662, 11.6560). The ground state is that of r²SCAN+rVV10 in VASP, at 600 eV on a 5×3×2 mesh, with 303 valence electrons. A Hubbard U − J of 2.5 eV on the d shell of Co and 1.3 eV on the d shell of Mo is added, as calculated in VASP for this composition (for Co chosen within the range tried to match HSE06's moment; for Mo chosen within the range tried to match half of HSE06's gap), and the structure is kept as it was relaxed, without a U and with the relaxation's own spins. The spins are in the lowest collinear order that was found for a cell of 34 atoms, with opposed sublattices.

```
       N       E                     dE             d eps       ncg     rms          rms(c)
DAV:   1     0.641807031926E+04    0.64181E+04   -0.17955E+05 23180   0.310E+03
DAV:   2     0.740668297357E+03   -0.56774E+04   -0.53660E+04 19950   0.148E+03
DAV:   3    -0.376531656787E+03   -0.11172E+04   -0.10773E+04 23625   0.661E+02
DAV:   4    -0.486052297354E+03   -0.10952E+03   -0.10345E+03 23680   0.211E+02
DAV:   5    -0.498674935199E+03   -0.12623E+02   -0.11468E+02 21460   0.533E+01
DAV:   6    -0.502057056528E+03   -0.33821E+01   -0.31165E+01 23680   0.260E+01    0.562E+01
DAV:   7    -0.354565296724E+03    0.14749E+03   -0.51960E+01 20550   0.736E+01    0.393E+01
DAV:   8    -0.344252864224E+03    0.10312E+02   -0.21122E+01 23680   0.423E+01    0.366E+01
DAV:   9    -0.342523964749E+03    0.17289E+01   -0.51388E+00 22560   0.204E+01    0.320E+01
DAV:  10    -0.323921942104E+03    0.18602E+02   -0.58570E+01 22180   0.757E+01    0.160E+01
DAV:  11    -0.325239195244E+03   -0.13173E+01   -0.12541E+01 23480   0.257E+01    0.156E+01
DAV:  12    -0.325804422367E+03   -0.56523E+00   -0.93486E-01 22710   0.705E+00    0.155E+01
DAV:  13    -0.327440371098E+03   -0.16359E+01   -0.28195E+00 22290   0.234E+01    0.117E+01
DAV:  14    -0.327412096906E+03    0.28274E-01   -0.22596E+00 23390   0.270E+01    0.952E+00
DAV:  15    -0.328360563894E+03   -0.94847E+00   -0.66774E-01 21970   0.188E+01    0.665E+00
DAV:  16    -0.328727396276E+03   -0.36683E+00   -0.56570E-01 22400   0.106E+01    0.400E+00
DAV:  17    -0.328650570488E+03    0.76826E-01   -0.16637E-01 22940   0.122E+01    0.339E+00
DAV:  18    -0.328598851266E+03    0.51719E-01   -0.13138E-01 23470   0.134E+01    0.241E+00
DAV:  19    -0.328594371710E+03    0.44796E-02   -0.65186E-02 22720   0.547E+00    0.186E+00
DAV:  20    -0.328594567735E+03   -0.19602E-03   -0.17391E-02 22750   0.270E+00    0.156E+00
DAV:  21    -0.328593324026E+03    0.12437E-02   -0.24989E-02 22940   0.378E+00    0.129E+00
DAV:  22    -0.328602307978E+03   -0.89840E-02   -0.12089E-02 22460   0.135E+00    0.117E+00
DAV:  23    -0.328607389884E+03   -0.50819E-02   -0.32003E-03 23300   0.169E+00    0.101E+00
DAV:  24    -0.328619544974E+03   -0.12155E-01   -0.12490E-02 23070   0.368E+00    0.774E-01
DAV:  25    -0.328627579047E+03   -0.80341E-02   -0.10688E-02 23360   0.325E+00    0.642E-01
DAV:  26    -0.328640200317E+03   -0.12621E-01   -0.86944E-03 22810   0.329E+00    0.586E-01
DAV:  27    -0.328653272911E+03   -0.13073E-01   -0.81774E-03 23140   0.233E+00    0.543E-01
DAV:  28    -0.328660730831E+03   -0.74579E-02   -0.61216E-03 22990   0.239E+00    0.519E-01
DAV:  29    -0.328684790087E+03   -0.24059E-01   -0.18056E-02 22630   0.416E+00    0.496E-01
DAV:  30    -0.328692435112E+03   -0.76450E-02   -0.72174E-03 23250   0.134E+00    0.483E-01
DAV:  31    -0.328693288469E+03   -0.85336E-03   -0.44547E-04 18830   0.272E-01    0.474E-01
DAV:  32    -0.328700138292E+03   -0.68498E-02   -0.17930E-03 21690   0.131E+00    0.466E-01
DAV:  33    -0.328709733629E+03   -0.95953E-02   -0.63065E-03 23380   0.270E+00    0.552E-01
DAV:  34    -0.328702390611E+03    0.73430E-02   -0.29467E-03 23360   0.139E+00    0.575E-01
DAV:  35    -0.328707675687E+03   -0.52851E-02   -0.79327E-04 19810   0.939E-01    0.570E-01
DAV:  36    -0.328721925986E+03   -0.14250E-01   -0.94264E-03 23190   0.304E+00    0.536E-01
DAV:  37    -0.328736254388E+03   -0.14328E-01   -0.20390E-02 23020   0.429E+00    0.433E-01
DAV:  38    -0.328746842284E+03   -0.10588E-01   -0.22955E-02 23460   0.428E+00    0.356E-01
DAV:  39    -0.328748925163E+03   -0.20829E-02   -0.50464E-03 22420   0.637E-01    0.322E-01
DAV:  40    -0.328750276560E+03   -0.13514E-02   -0.15922E-03 21460   0.127E+00    0.252E-01
DAV:  41    -0.328752527311E+03   -0.22508E-02   -0.33744E-03 23100   0.182E+00    0.201E-01
DAV:  42    -0.328752740311E+03   -0.21300E-03   -0.14398E-03 23390   0.100E+00    0.144E-01
DAV:  43    -0.328754469287E+03   -0.17290E-02   -0.11766E-03 19560   0.103E+00    0.125E-01
DAV:  44    -0.328754956118E+03   -0.48683E-03   -0.47811E-04 15110   0.344E-01    0.119E-01
DAV:  45    -0.328756209970E+03   -0.12539E-02   -0.15641E-03 19520   0.121E+00    0.105E-01
DAV:  46    -0.328757075232E+03   -0.86526E-03   -0.18033E-03 20360   0.108E+00    0.997E-02
DAV:  47    -0.328757681351E+03   -0.60612E-03   -0.66625E-04 17700   0.508E-01    0.842E-02
DAV:  48    -0.328758124857E+03   -0.44351E-03   -0.36729E-04 17200   0.490E-01    0.820E-02
DAV:  49    -0.328758333961E+03   -0.20910E-03   -0.27602E-04 14260   0.440E-01    0.764E-02
DAV:  50    -0.328758508843E+03   -0.17488E-03   -0.97336E-04 20200   0.925E-01    0.735E-02
DAV:  51    -0.328758726437E+03   -0.21759E-03   -0.36865E-04 14950   0.332E-01    0.484E-02
DAV:  52    -0.328758783655E+03   -0.57218E-04   -0.12187E-04 14080   0.371E-01    0.365E-02
DAV:  53    -0.328758834687E+03   -0.51032E-04   -0.82489E-05 12860   0.182E-01    0.327E-02
DAV:  54    -0.328758862081E+03   -0.27394E-04   -0.63349E-05 11950   0.193E-01    0.293E-02
DAV:  55    -0.328758898050E+03   -0.35969E-04   -0.99049E-05 13180   0.247E-01    0.257E-02
DAV:  56    -0.328758924956E+03   -0.26906E-04   -0.42652E-05  9990   0.116E-01    0.221E-02
DAV:  57    -0.328758936668E+03   -0.11712E-04   -0.82724E-05 12450   0.229E-01    0.253E-02
DAV:  58    -0.328758975026E+03   -0.38358E-04   -0.24530E-05  8620   0.139E-01    0.202E-02
DAV:  59    -0.328758960388E+03    0.14638E-04   -0.36071E-05 10130   0.215E-01    0.255E-02
DAV:  60    -0.328758988776E+03   -0.28388E-04   -0.11826E-05  7470   0.108E-01    0.214E-02
DAV:  61    -0.328759014709E+03   -0.25933E-04   -0.35284E-05  9150   0.132E-01    0.185E-02
DAV:  62    -0.328759021695E+03   -0.69857E-05   -0.26156E-05  8930   0.138E-01
   1 F= -.32875902E+03 E0= -.32875902E+03  d E =-.547267E-46  mag=     1.0000
```

Its density was then held while many empty bands were found on other meshes. ε₂ is the sum of the squared dipoles of all the vertical transitions at each energy, broadened by Gaussians of 0.1 eV, since tetrahedra need too much memory in so large a cell. This treats electrons and holes as independent, so it has no excitons, no local fields and no transitions that need a phonon. These are the optical run's main settings.

```
ENCUT = 600
NBANDS = 285
ISMEAR = 0
SIGMA = 0.1
ISPIN = 2
LDAU = True
LDAUL = -1 2 2
LDAUU = 0.0 2.5 1.3
METAGGA = R2SCAN
LUSE_VDW = True
BPARAM = 11.95
CPARAM = 0.0093
ICHARG = 11
LOPTICS = True
OMEGAMAX = 120
NEDOS = 12001
CSHIFT = 1e-06
```

#### Convergence

On the 4×2×1 mesh VASP's real part begins with the static tensor:

```
  frequency dependent      REAL DIELECTRIC FUNCTION (independent particle, no local field effects) density-density
     E(ev)        X           Y           Z
    0.000000    2.889501    2.760537    2.776301
```

On the 5×3×2 mesh VASP's real part begins with the static tensor:

```
  frequency dependent      REAL DIELECTRIC FUNCTION (independent particle, no local field effects) density-density
     E(ev)        X           Y           Z
    0.000000    2.911233    2.784113    2.798645
```

| Mesh | Distinct points | Bands | Complete to (eV) | Least direct gap (eV) | ε₁(0) along x | Along y | Along z | Mean |
| --- | --- | --- | --- | --- | --- | --- | --- | --- |
| 4×2×1 | 6 | 285 | 25.44 | 0.818 | 2.889 | 2.760 | 2.776 | 2.808 |
| 5×3×2 | 16 | 300 | 27.42 | 0.823 | 2.911 | 2.784 | 2.798 | 2.831 |

A run is complete up to its top band's lowest level, measured from the valence top. VASP rounds the number of bands up to suit its processors, so two meshes can have unlike numbers. The finer mesh is the one used from here on. As a check, the static limit was also summed directly from the dipoles at the mesh's points, as ε = 1 + (8π e²/V) Σ w r²/ΔE, where r² is the squared dipole as a mean over x, y and z, with e² = 14.400 eV Å, V = 435.97 Å³ and w each point's weight with its spins. That gives 2.831, against 2.831 from VASP. Up to 23 eV, where both runs are complete, this sum is 2.629 on the coarser mesh and 2.628 on the finer. The table shows how this sum and the oscillator strengths build up with the transitions' energy.

| Up to (eV) | ε₁(0) so far | Electrons' worth of strength |
| --- | --- | --- |
| 1 | 1.001 | 0.00 |
| 2 | 1.050 | 0.04 |
| 3 | 1.128 | 0.18 |
| 4 | 1.195 | 0.45 |
| 5 | 1.250 | 0.80 |
| 6 | 1.361 | 1.88 |
| 7 | 1.496 | 3.71 |
| 8 | 1.659 | 6.59 |
| 10 | 1.952 | 14.32 |
| 12 | 2.200 | 23.54 |
| 14 | 2.290 | 28.29 |
| 16 | 2.377 | 34.49 |
| 18 | 2.456 | 41.71 |
| 20 | 2.528 | 49.99 |
| 22 | 2.596 | 59.43 |
| 24 | 2.657 | 69.56 |
| 26 | 2.704 | 78.90 |
| 28 | 2.741 | 87.28 |
| 30 | 2.765 | 93.60 |
| all | 2.831 | 127.51 |

A complete set of bands would give about the cell's 303 electrons, so 175 are missing, all in transitions above 27.42 eV. One electron's strength at the energy ΔE adds (4π e² ħ²/mV)/ΔE² = 3.16 eV²/ΔE² to the static permittivity. So the permittivity here is too low, by at most 175 × 3.16/27.42² = 0.74, and by less as far as those transitions lie higher.

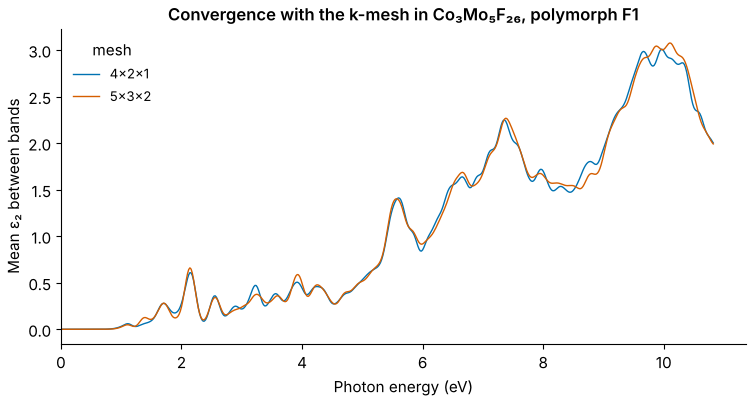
The mean ε₂ of transitions between bands on each k-mesh, as calculated, with no shift and no further smoothing.

#### The gap

The band edges were sought on the finer mesh and in a further run at the held density, at Γ and at the points where the band edges lay without a U. These are VASP's levels in eV round the gap, where the edges and the least direct gap lie.

```
 spin component 1
 k-point     9 :       0.0000    0.0000    0.5000
  band No.  band energies     occupation
    151       2.4359      1.00000
    152       2.5095      1.00000
    153       3.9650      0.00000
    154       3.9707      0.00000
 spin component 2
 k-point     1 :       0.4000    0.0000    0.5000
  band No.  band energies     occupation
    150       2.1149      1.00000
    151       2.2943      1.00000
    152       3.1168      0.00000
    153       3.6253      0.00000
```

So r²SCAN+rVV10+U has the valence top at (0, 0, 0.5), spin 1 and the conduction bottom at (0.4, 0, 0.5), spin 2, and its gap is 3.1168 − 2.5095 = 0.607 eV. The least direct gap is 0.823 eV, at (0.4, 0, 0.5), spin 2.

A semilocal functional tends to make gaps too narrow, so the levels were calculated again in the hybrid HSE06, with no U. A gap needs fewer k-points than a spectrum does. It was run at 500 eV on a 3×2×1 mesh, with the points where the band edges lay without a U added at no weight where the mesh lacks them. r²SCAN+U was run first with the same settings and no rVV10, to give the starting orbitals and a gap to compare with.

```
 spin component 1
 k-point     1 :       0.0000    0.0000    0.0000
  band No.  band energies     occupation
    151       2.4392      1.00000
    152       2.5061      1.00000
    153       3.9662      0.00000
    154       3.9771      0.00000
 k-point     2 :       0.3333    0.0000    0.0000
  band No.  band energies     occupation
    151       2.4226      1.00000
    152       2.5018      1.00000
    153       3.9300      0.00000
    154       3.9357      0.00000
 k-point     3 :       0.0000    0.5000    0.0000
  band No.  band energies     occupation
    151       2.4419      1.00000
    152       2.5068      1.00000
    153       3.9261      0.00000
    154       3.9386      0.00000
 k-point     4 :       0.3333    0.5000    0.0000
  band No.  band energies     occupation
    151       2.4204      1.00000
    152       2.5017      1.00000
    153       3.8982      0.00000
    154       3.9132      0.00000
 k-point     5 :       0.4000    0.0000    0.5000
  band No.  band energies     occupation
    151       2.4220      1.00000
    152       2.5033      1.00000
    153       3.9212      0.00000
    154       3.9274      0.00000
 spin component 2
 k-point     1 :       0.0000    0.0000    0.0000
  band No.  band energies     occupation
    150       2.1656      1.00000
    151       2.2682      1.00000
    152       3.1457      0.00000
    153       3.6731      0.00000
 k-point     2 :       0.3333    0.0000    0.0000
  band No.  band energies     occupation
    150       2.1356      1.00000
    151       2.2941      1.00000
    152       3.1240      0.00000
    153       3.6422      0.00000
 k-point     3 :       0.0000    0.5000    0.0000
  band No.  band energies     occupation
    150       2.1631      1.00000
    151       2.1993      1.00000
    152       3.3258      0.00000
    153       3.5100      0.00000
 k-point     4 :       0.3333    0.5000    0.0000
  band No.  band energies     occupation
    150       2.1158      1.00000
    151       2.2413      1.00000
    152       3.3061      0.00000
    153       3.5169      0.00000
 k-point     5 :       0.4000    0.0000    0.5000
  band No.  band energies     occupation
    150       2.1202      1.00000
    151       2.3017      1.00000
    152       3.1196      0.00000
    153       3.6341      0.00000
```

Its gap is 3.1196 − 2.5068 = 0.613 eV, and its least direct gap among these few points 0.818 eV. The hybrid then took these settings and cycles.

```
ENCUT = 500
NBANDS = 168
ISPIN = 2
GGA = PE
LHFCALC = True
HFSCREEN = 0.20787
PRECFOCK = Fast
```

```
       N       E                     dE             d eps       ncg     rms          rms(c)
DAV:   1    -0.265353194996E+03   -0.26535E+03   -0.39374E+00  5652   0.177E+01    0.191E+00
DAV:   2    -0.265414158598E+03   -0.60964E-01   -0.41448E-01  6720   0.625E+00    0.108E+00
DAV:   3    -0.265411774708E+03    0.23839E-02   -0.30469E-02  5928   0.191E+00    0.810E-01
DAV:   4    -0.265410539942E+03    0.12348E-02   -0.10171E-02  4572   0.101E+00    0.623E-01
DAV:   5    -0.265410193485E+03    0.34646E-03   -0.47299E-03  3276   0.622E-01    0.485E-01
DAV:   6    -0.265410086102E+03    0.10738E-03   -0.27287E-03  2736   0.561E-01    0.382E-01
DAV:   7    -0.265409995148E+03    0.90954E-04   -0.15082E-03  2112   0.534E-01
   1 F= -.26541000E+03 E0= -.26541000E+03  d E =-.313857E-64  mag=     1.0000
```

These are its levels at every point that was run.

```
 spin component 1
 k-point     1 :       0.0000    0.0000    0.0000
  band No.  band energies     occupation
    151       1.7296      1.00000
    152       1.7996      1.00000
    153       4.2954      0.00000
    154       4.3031      0.00000
 k-point     2 :       0.3333    0.0000    0.0000
  band No.  band energies     occupation
    151       1.7124      1.00000
    152       1.7847      1.00000
    153       4.2559      0.00000
    154       4.2594      0.00000
 k-point     3 :       0.0000    0.5000    0.0000
  band No.  band energies     occupation
    151       1.7312      1.00000
    152       1.8004      1.00000
    153       4.2562      0.00000
    154       4.2667      0.00000
 k-point     4 :       0.3333    0.5000    0.0000
  band No.  band energies     occupation
    151       1.7100      1.00000
    152       1.7848      1.00000
    153       4.2260      0.00000
    154       4.2390      0.00000
 k-point     5 :       0.4000    0.0000    0.5000
  band No.  band energies     occupation
    151       1.7112      1.00000
    152       1.7856      1.00000
    153       4.2465      0.00000
    154       4.2503      0.00000
 spin component 2
 k-point     1 :       0.0000    0.0000    0.0000
  band No.  band energies     occupation
    150       1.4515      1.00000
    151       1.5475      1.00000
    152       3.4710      0.00000
    153       3.9927      0.00000
 k-point     2 :       0.3333    0.0000    0.0000
  band No.  band energies     occupation
    150       1.4197      1.00000
    151       1.5717      1.00000
    152       3.4483      0.00000
    153       3.9570      0.00000
 k-point     3 :       0.0000    0.5000    0.0000
  band No.  band energies     occupation
    150       1.4441      1.00000
    151       1.4846      1.00000
    152       3.6719      0.00000
    153       3.8671      0.00000
 k-point     4 :       0.3333    0.5000    0.0000
  band No.  band energies     occupation
    150       1.4002      1.00000
    151       1.5204      1.00000
    152       3.6507      0.00000
    153       3.8723      0.00000
 k-point     5 :       0.4000    0.0000    0.5000
  band No.  band energies     occupation
    150       1.4065      1.00000
    151       1.5791      1.00000
    152       3.4435      0.00000
    153       3.9485      0.00000
```

The valence top lies at (0, 0.5, 0) in spin 1 and the conduction bottom at (0.4, 0, 0.5) in spin 2, so the gap is 3.4435 − 1.8004 = 1.643 eV. Among these points the least direct gap is 1.864 eV, at (0.4, 0, 0.5). At the same settings the hybrid thus changes the gap by +1.030 eV. Those settings, with no rVV10, a lower cutoff and fewer points, take the gap from r²SCAN+rVV10+U's 0.607 to 0.613 eV, which no error bar here covers. Against the gap of the spectrum's own bands, HSE06's lies 1.6431 − 0.6073 = 1.0358 eV higher. Moving all their empty levels up by that puts their least direct gap at 0.823 + 1.036 = 1.86 eV.

HSE06's gap in this composition was used in choosing U, so the two gaps aren't independent.

These are the gaps within each spin, from the levels of those two runs.

| Spin | r²SCAN+U (eV) | HSE06 (eV) | Change |
| --- | --- | --- | --- |
| 1 | 1.391 | 2.426 | +1.035 |
| 2 | 0.818 | 1.864 | +1.046 |

For an error bar both were run again on a 2×2×1 mesh. First r²SCAN+U, then HSE06:

```
 spin component 1
 k-point     3 :       0.0000    0.5000    0.0000
  band No.  band energies     occupation
    151       2.4634      1.00000
    152       2.5052      1.00000
    153       3.9252      0.00000
    154       3.9328      0.00000
 spin component 2
 k-point     2 :       0.5000    0.0000    0.0000
  band No.  band energies     occupation
    150       2.1190      1.00000
    151       2.3033      1.00000
    152       3.1188      0.00000
    153       3.6296      0.00000
```

```
 spin component 1
 k-point     3 :       0.0000    0.5000    0.0000
  band No.  band energies     occupation
    151       1.7502      1.00000
    152       1.7980      1.00000
    153       4.2569      0.00000
    154       4.2619      0.00000
 spin component 2
 k-point     2 :       0.5000    0.0000    0.0000
  band No.  band energies     occupation
    150       1.4062      1.00000
    151       1.5824      1.00000
    152       3.4405      0.00000
    153       3.9478      0.00000
```

Here the gaps are 3.1188 − 2.5052 = 0.614 eV and 3.4405 − 1.7980 = 1.643 eV, so the hybrid's change is +1.029 eV. HSE06's gaps on the two meshes differ by |1.6431 − 1.6425| = 0.0006 eV.

Heavy atoms' orbitals make up part of the band edges, so r²SCAN+U was also run with spinors and spin–orbit coupling, self-consistently on a 3×2×1 mesh with the points where the band edges lay without a U added, and with the spins along z. These are the edges without the coupling, and then with it, where each level holds one electron.

```
 spin component 1
 k-point     3 :       0.0000    0.5000    0.0000
  band No.  band energies     occupation
    151       2.4409      1.00000
    152       2.5065      1.00000
    153       3.9257      0.00000
    154       3.9382      0.00000
 spin component 2
 k-point     5 :       0.4000    0.0000    0.5000
  band No.  band energies     occupation
    150       2.1198      1.00000
    151       2.3018      1.00000
    152       3.1215      0.00000
    153       3.6330      0.00000
```

```
 k-point     1 :       0.0000    0.0000    0.0000
  band No.  band energies     occupation
    300       2.2534      1.00000
    301       2.2845      1.00000
    302       2.4505      1.00000
    303       2.5143      1.00000
    304       3.1270      0.00000
    305       3.6469      0.00000
    306       3.6917      0.00000
    307       3.9348      0.00000
 k-point     7 :       0.4000    0.0000    0.5000
  band No.  band energies     occupation
    300       2.2415      1.00000
    301       2.3146      1.00000
    302       2.4331      1.00000
    303       2.5095      1.00000
    304       3.1015      0.00000
    305       3.6080      0.00000
    306       3.6828      0.00000
    307       3.8902      0.00000
```

The gap goes from 3.1215 − 2.5065 = 0.615 eV to 3.1015 − 2.5143 = 0.587 eV, a change of -0.028 eV. Added to HSE06's gap, that gives 1.62 eV. The spectrum below leaves the coupling out.

#### Which transitions are allowed

A transition's oscillator strength along an axis is f = ΔE |r|² / (ħ²/2m), with r the dipole between its two states, read from VASP's file WAVEDER. It is added up over degenerate levels, for one spin. ħ²/2m is 3.810 eV Å². Here and below, physical constants are CODATA's. V1 is the highest filled band and C1 the lowest empty one. Here a transition counts as allowed if f reaches 0.05 along some axis, as forbidden if it stays under 0.001, and as weak in between. These are the lowest at the points of the further run, among those from at most the 11 highest filled bands to at most the 7 lowest empty ones, with r²SCAN+rVV10+U's own energies.

At (0.4, 0, 0.5):

| ΔE (eV) | Spin | From | To | r² along x, y, z (Å²) | f along x | f along y | f along z | Kind |
| --- | --- | --- | --- | --- | --- | --- | --- | --- |
| 0.823 | 2 | V1 (Mo d 66% and F p 25%) | C1 (Mo d 79% and F p 19%) | 0.0012, 0.0000, 0.0007 | 0.0003 | 0.0000 | 0.0001 | forbidden |
| 1.002 | 2 | V2 (Mo d 71% and F p 24%) | C1 (Mo d 79% and F p 19%) | 0.0017, 0.0000, 0.0010 | 0.0005 | 0.0000 | 0.0003 | forbidden |
| 1.115 | 2 | V3 (Mo d 71% and F p 26%) | C1 (Mo d 79% and F p 19%) | 0.0017, 0.0411, 0.0021 | 0.0005 | 0.0120 | 0.0006 | weak |
| 1.331 | 2 | V1 (Mo d 66% and F p 25%) | C2 (Mo d 76% and F p 20%) | 0.0025, 0.0000, 0.0001 | 0.0009 | 0.0000 | 0.0000 | forbidden |
| 1.335 | 2 | V4 (Mo d 71% and F p 25%) | C1 (Mo d 79% and F p 19%) | 0.0000, 0.0001, 0.0001 | 0.0000 | 0.0000 | 0.0000 | forbidden |
| 1.404 | 2 | V1 (Mo d 66% and F p 25%) | C3 (Mo d 73% and F p 25%) | 0.0014, 0.0003, 0.0008 | 0.0005 | 0.0001 | 0.0003 | forbidden |
| 1.417 | 1 | V1 (Mo d 66% and F p 27%) | C1 (Mo d 77% and F p 21%) | 0.0031, 0.0000, 0.0019 | 0.0011 | 0.0000 | 0.0007 | weak |
| 1.423 | 1 | V1 (Mo d 66% and F p 27%) | C2 (Mo d 76% and F p 21%) | 0.0016, 0.0001, 0.0010 | 0.0006 | 0.0000 | 0.0004 | forbidden |
| 1.466 | 2 | V5 (Mo d 54%, Co d 24% and F p 21%) | C1 (Mo d 79% and F p 19%) | 0.0075, 0.0014, 0.0012 | 0.0029 | 0.0006 | 0.0005 | weak |
| 1.496 | 1 | V2 (Mo d 73% and F p 26%) | C1 (Mo d 77% and F p 21%) | 0.0006, 0.0000, 0.0013 | 0.0002 | 0.0000 | 0.0005 | forbidden |
| 1.502 | 1 | V2 (Mo d 73% and F p 26%) | C2 (Mo d 76% and F p 21%) | 0.0017, 0.0002, 0.0027 | 0.0007 | 0.0001 | 0.0011 | weak |
| 1.510 | 2 | V2 (Mo d 71% and F p 24%) | C2 (Mo d 76% and F p 20%) | 0.0047, 0.0000, 0.0000 | 0.0018 | 0.0000 | 0.0000 | weak |

At Γ:

| ΔE (eV) | Spin | From | To | r² along x, y, z (Å²) | f along x | f along y | f along z | Kind |
| --- | --- | --- | --- | --- | --- | --- | --- | --- |
| 0.878 | 2 | V1 (Mo d 68% and F p 26%) | C1 (Mo d 79% and F p 19%) | 0.0017, 0.0003, 0.0026 | 0.0004 | 0.0001 | 0.0006 | forbidden |
| 0.973 | 2 | V2 (Mo d 65%, F p 23% and Co d 11%) | C1 (Mo d 79% and F p 19%) | 0.0044, 0.0018, 0.0195 | 0.0011 | 0.0005 | 0.0050 | weak |
| 1.108 | 2 | V3 (Mo d 69% and F p 25%) | C1 (Mo d 79% and F p 19%) | 0.0006, 0.0453, 0.0022 | 0.0002 | 0.0132 | 0.0006 | weak |
| 1.353 | 2 | V4 (Mo d 66% and F p 25%) | C1 (Mo d 79% and F p 19%) | 0.0000, 0.0000, 0.0000 | 0.0000 | 0.0000 | 0.0000 | forbidden |
| 1.401 | 2 | V1 (Mo d 68% and F p 26%) | C2 (Mo d 77% and F p 21%) | 0.0000, 0.0000, 0.0000 | 0.0000 | 0.0000 | 0.0000 | forbidden |
| 1.443 | 2 | V5 (Mo d 56%, F p 23% and Co d 20%) | C1 (Mo d 79% and F p 19%) | 0.0000, 0.0000, 0.0000 | 0.0000 | 0.0000 | 0.0000 | forbidden |
| 1.444 | 2 | V1 (Mo d 68% and F p 26%) | C3 (Mo d 73% and F p 24%) | 0.0000, 0.0000, 0.0000 | 0.0000 | 0.0000 | 0.0000 | forbidden |
| 1.457 | 1 | V1 (Mo d 73% and F p 26%) | C1 (Mo d 77% and F p 21%) | 0.0000, 0.0000, 0.0000 | 0.0000 | 0.0000 | 0.0000 | forbidden |
| 1.467 | 1 | V1 (Mo d 73% and F p 26%) | C2 (Mo d 76% and F p 21%) | 0.0019, 0.0001, 0.0012 | 0.0007 | 0.0000 | 0.0004 | forbidden |
| 1.496 | 2 | V2 (Mo d 65%, F p 23% and Co d 11%) | C2 (Mo d 77% and F p 21%) | 0.0000, 0.0000, 0.0000 | 0.0000 | 0.0000 | 0.0000 | forbidden |
| 1.522 | 1 | V2 (Mo d 69% and F p 23%) | C1 (Mo d 77% and F p 21%) | 0.0001, 0.0000, 0.0000 | 0.0000 | 0.0000 | 0.0000 | forbidden |
| 1.533 | 1 | V2 (Mo d 69% and F p 23%) | C2 (Mo d 76% and F p 21%) | 0.0000, 0.0000, 0.0000 | 0.0000 | 0.0000 | 0.0000 | forbidden |

The lowest transition, at (0.4, 0, 0.5), goes from Mo d 66% and F p 25% to Mo d 79% and F p 19%. It is forbidden. None of the transitions listed is allowed.

#### The spectrum

These are rows of VASP's imaginary part, every 0.1 eV and then every 0.5, on the 5×3×2 mesh, from just under the gap, before any shift.

```
  frequency dependent IMAGINARY DIELECTRIC FUNCTION (independent particle, no local field effects) density-density
     E(ev)      X         Y         Z
    0.600000    0.000011    0.000006    0.000013
    0.700000    0.000331    0.000017    0.000294
    0.800000    0.002103    0.000277    0.002498
    0.900000    0.005742    0.004136    0.010825
    1.000000    0.012065    0.038615    0.023269
    1.100000    0.011746    0.110583    0.022650
    1.200000    0.011203    0.073200    0.010636
    1.300000    0.043181    0.158913    0.023071
    1.400000    0.125575    0.207674    0.041295
    1.500000    0.161524    0.096653    0.058397
    1.600000    0.241671    0.102060    0.215676
    1.700000    0.386146    0.064416    0.387022
    1.800000    0.256951    0.070062    0.250486
    1.900000    0.127094    0.113950    0.130035
    2.000000    0.328543    0.088289    0.317943
    2.100000    0.878065    0.088805    0.822292
    2.200000    0.799485    0.065705    0.736708
    2.300000    0.238408    0.036214    0.233291
    2.400000    0.093172    0.020230    0.236432
    2.500000    0.188002    0.018764    0.658625
    2.600000    0.223420    0.024104    0.695635
    2.700000    0.134198    0.026405    0.345830
    2.800000    0.132612    0.071974    0.319058
    2.900000    0.154822    0.099306    0.383209
    3.000000    0.192689    0.072191    0.455195
    3.100000    0.251474    0.062866    0.515590
    3.200000    0.335917    0.150364    0.586126
    3.300000    0.290559    0.482225    0.293757
    3.400000    0.143136    0.576907    0.136490
    3.500000    0.126061    0.633848    0.190766
    3.600000    0.139666    0.688179    0.253790
    3.700000    0.177216    0.391381    0.324805
    3.800000    0.202522    0.553009    0.384774
    3.900000    0.221818    1.134834    0.355624
    4.000000    0.239997    0.980346    0.263117
    4.100000    0.233089    0.542311    0.298932
    4.200000    0.371000    0.470381    0.520678
    4.300000    0.455096    0.351651    0.576021
    4.400000    0.375134    0.215684    0.554146
    4.500000    0.348140    0.082788    0.428486
    4.600000    0.403043    0.052101    0.430649
    4.700000    0.521603    0.059451    0.583369
    4.800000    0.519672    0.092834    0.610278
    4.900000    0.593880    0.145822    0.680344
    5.000000    0.649990    0.216209    0.678993
    5.100000    0.736031    0.236333    0.765421
    5.200000    0.859041    0.291652    0.815588
    5.300000    0.899028    0.510351    0.788935
    5.400000    1.431855    0.737223    0.836866
    5.500000    2.148186    0.866275    0.988442
    5.600000    2.272646    0.861748    1.066356
    5.700000    1.921183    0.844489    0.895847
    5.800000    1.554658    0.918984    0.742098
    5.900000    1.329347    0.960349    0.659160
    6.000000    1.185114    0.924281    0.645438
    6.100000    1.219130    0.997823    0.723872
    6.200000    1.320745    1.143864    0.730371
    6.300000    1.525768    1.312735    0.762360
    6.400000    1.713021    1.505245    0.855937
    6.500000    1.999932    1.583566    1.062983
    6.600000    2.153159    1.554775    1.228192
    6.700000    2.101646    1.495748    1.387909
    6.800000    1.744639    1.668335    1.262295
    6.900000    1.504825    2.082134    1.117064
    7.000000    1.623954    2.268722    1.137818
    7.100000    1.772415    2.394914    1.405617
    7.200000    1.759401    2.688504    1.385201
    7.300000    2.257103    2.762099    1.444681
    7.400000    2.428917    2.705096    1.629954
    7.500000    2.153975    2.491889    1.726748
    7.600000    2.009057    2.179723    1.692951
    7.700000    1.799473    1.935198    1.521173
    7.800000    1.704972    1.736144    1.433501
    7.900000    1.666691    1.776375    1.550842
    8.000000    1.582520    1.738449    1.639437
    8.100000    1.498493    1.578688    1.662953
    8.200000    1.520153    1.559571    1.637392
    8.300000    1.475364    1.608023    1.600189
    8.400000    1.420417    1.647942    1.558979
    8.500000    1.365408    1.621951    1.644790
    8.600000    1.362817    1.528167    1.656231
    8.700000    1.487556    1.658871    1.609332
    8.800000    1.637366    1.745300    1.624294
    8.900000    1.649766    1.806480    1.589886
    9.000000    1.759278    2.008164    1.850911
    9.100000    2.017794    2.201617    2.140939
    9.200000    2.187041    2.346340    2.267775
    9.300000    2.276202    2.382242    2.458452
    9.400000    2.356562    2.370399    2.569691
    9.500000    2.582994    2.317291    3.058929
    9.600000    2.847193    2.395473    3.317073
    9.700000    3.027048    2.476802    3.257752
    9.800000    3.059112    2.649183    3.214205
    9.900000    3.140286    2.794778    3.170540
   10.000000    3.195409    2.760751    3.064505
   10.100000    3.316859    2.942734    2.973420
   10.200000    3.310534    2.878963    2.767804
   10.300000    3.329496    2.868779    2.586126
   10.400000    3.233747    2.714892    2.372434
   10.500000    2.994586    2.480026    2.055323
   10.600000    2.651168    2.341765    1.827967
   10.700000    2.376195    2.280779    1.725862
   10.800000    2.218770    2.185838    1.625580
   11.000000    2.235618    1.923461    1.478416
   11.500000    1.916620    2.290885    1.507148
   12.000000    1.221600    1.330435    1.142745
   12.500000    0.977751    0.823699    1.054611
   13.000000    0.832122    0.872639    0.770756
   13.500000    0.830259    0.861265    0.854273
   14.000000    0.788666    0.886543    0.879678
   14.500000    0.979516    1.064960    0.970535
   15.000000    1.013894    1.088960    1.077177
   15.500000    1.079153    1.117417    1.093204
   16.000000    1.010756    1.052583    1.125033
   16.500000    0.932027    1.100618    1.072592
   17.000000    1.028254    1.039975    1.127396
   17.500000    1.037595    1.019892    1.154965
   18.000000    1.011207    1.027597    1.093374
   18.500000    1.053328    1.052109    1.137987
   19.000000    1.006137    1.064607    1.142087
   19.500000    1.076815    1.089140    1.138416
   20.000000    1.082134    1.098241    1.137083
   20.500000    1.033927    1.093958    1.060143
   21.000000    1.115315    1.096991    1.153053
   21.500000    1.084578    1.157043    1.216366
   22.000000    1.100091    1.109942    1.230425
   22.500000    1.084062    1.217022    1.170286
   23.000000    1.005048    1.110852    1.175715
   23.500000    1.034229    1.043063    1.071677
```

Every transition under 30 eV was moved up by the 1.036 eV that brings the gap to HSE06's, with its dipole kept, and ε₁ was found again. That takes the mean static permittivity from 2.83 to 2.62, with principal values from 2.52 to 2.72.

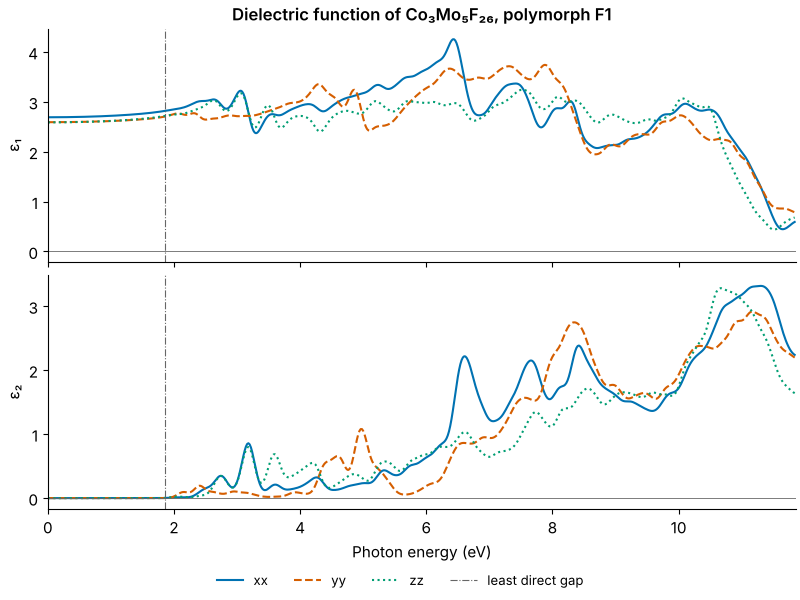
The real (top) and imaginary (bottom) diagonal parts of the dielectric tensor from independent transitions in r²SCAN+rVV10+U, moved up by 1.04 eV to HSE06's gap, smoothed by 0.05 eV.

The table gives the tensor that results, in the axes above, each value as a mean over 0.02 eV. The complex index is n + ik = √ε, the absorption coefficient is α = 4πk/λ, and the reflectance face on is |(√ε − 1)/(√ε + 1)|². In the table n, k and α are those of the mean of the tensor's diagonal, and R is the mean over its three principal polarisations.

| Energy (eV) | ε₁ xx | ε₁ yy | ε₁ zz | ε₁ xy | ε₁ xz | ε₁ yz | ε₂ xx | ε₂ yy | ε₂ zz | ε₂ xy | ε₂ xz | ε₂ yz | n | k | α (1/µm) | R (%) |
| --- | --- | --- | --- | --- | --- | --- | --- | --- | --- | --- | --- | --- | --- | --- | --- | --- |
| 0.0 | 2.69 | 2.59 | 2.59 | 0.02 | -0.06 | 0.04 | 0.00 | 0.00 | 0.00 | 0.00 | 0.00 | 0.00 | 1.620 | 0.000 | 0.00 | 5.6 |
| 0.5 | 2.70 | 2.60 | 2.59 | 0.02 | -0.06 | 0.04 | 0.00 | 0.00 | 0.00 | 0.00 | 0.00 | 0.00 | 1.622 | 0.000 | 0.00 | 5.6 |
| 0.9 | 2.71 | 2.61 | 2.61 | 0.02 | -0.07 | 0.04 | 0.00 | 0.00 | 0.00 | 0.00 | 0.00 | 0.00 | 1.626 | 0.000 | 0.00 | 5.7 |
| 1.0 | 2.72 | 2.61 | 2.62 | 0.02 | -0.07 | 0.04 | 0.00 | 0.00 | 0.00 | 0.00 | 0.00 | 0.00 | 1.628 | 0.000 | 0.00 | 5.7 |
| 1.1 | 2.73 | 2.62 | 2.62 | 0.02 | -0.07 | 0.04 | 0.00 | 0.00 | 0.00 | 0.00 | 0.00 | 0.00 | 1.630 | 0.000 | 0.00 | 5.7 |
| 1.2 | 2.73 | 2.63 | 2.63 | 0.02 | -0.07 | 0.04 | 0.00 | 0.00 | 0.00 | 0.00 | 0.00 | 0.00 | 1.632 | 0.000 | 0.00 | 5.8 |
| 1.3 | 2.74 | 2.63 | 2.64 | 0.02 | -0.07 | 0.04 | 0.00 | 0.00 | 0.00 | 0.00 | 0.00 | 0.00 | 1.634 | 0.000 | 0.00 | 5.8 |
| 1.4 | 2.75 | 2.64 | 2.65 | 0.02 | -0.07 | 0.04 | 0.00 | 0.00 | 0.00 | 0.00 | 0.00 | 0.00 | 1.637 | 0.000 | 0.00 | 5.8 |
| 1.5 | 2.76 | 2.65 | 2.66 | 0.02 | -0.08 | 0.04 | 0.00 | 0.00 | 0.00 | 0.00 | 0.00 | 0.00 | 1.640 | 0.000 | 0.00 | 5.9 |
| 1.6 | 2.77 | 2.66 | 2.67 | 0.02 | -0.08 | 0.04 | 0.00 | 0.00 | 0.00 | 0.00 | 0.00 | 0.00 | 1.644 | 0.000 | 0.00 | 5.9 |
| 1.7 | 2.79 | 2.67 | 2.69 | 0.02 | -0.08 | 0.04 | 0.00 | 0.00 | 0.00 | 0.00 | 0.00 | 0.00 | 1.648 | 0.000 | 0.00 | 6.0 |
| 1.8 | 2.81 | 2.69 | 2.71 | 0.02 | -0.09 | 0.04 | 0.00 | 0.00 | 0.00 | 0.00 | 0.00 | 0.00 | 1.653 | 0.000 | 0.00 | 6.1 |
| 1.9 | 2.83 | 2.72 | 2.73 | 0.02 | -0.10 | 0.04 | 0.00 | 0.00 | 0.01 | 0.00 | 0.00 | 0.00 | 1.660 | 0.001 | 0.02 | 6.2 |
| 2.0 | 2.85 | 2.76 | 2.75 | 0.02 | -0.10 | 0.03 | 0.01 | 0.02 | 0.02 | 0.00 | -0.01 | -0.01 | 1.668 | 0.005 | 0.10 | 6.3 |
| 2.1 | 2.87 | 2.77 | 2.75 | 0.02 | -0.10 | 0.03 | 0.01 | 0.09 | 0.03 | 0.00 | -0.01 | -0.02 | 1.673 | 0.013 | 0.27 | 6.3 |
| 2.2 | 2.90 | 2.72 | 2.77 | 0.02 | -0.11 | 0.05 | 0.01 | 0.09 | 0.01 | 0.01 | -0.01 | -0.02 | 1.673 | 0.012 | 0.26 | 6.3 |
| 2.3 | 2.96 | 2.79 | 2.82 | 0.01 | -0.13 | 0.04 | 0.02 | 0.10 | 0.01 | 0.01 | -0.01 | -0.03 | 1.691 | 0.014 | 0.32 | 6.6 |
| 2.4 | 3.02 | 2.72 | 2.87 | 0.01 | -0.16 | 0.06 | 0.09 | 0.23 | 0.04 | 0.01 | -0.02 | -0.06 | 1.694 | 0.035 | 0.86 | 6.7 |
| 2.5 | 3.01 | 2.62 | 2.93 | -0.01 | -0.20 | 0.10 | 0.16 | 0.13 | 0.04 | 0.00 | -0.03 | -0.02 | 1.690 | 0.032 | 0.82 | 6.6 |
| 2.6 | 3.05 | 2.67 | 3.04 | -0.01 | -0.27 | 0.09 | 0.19 | 0.10 | 0.14 | 0.00 | -0.12 | -0.01 | 1.710 | 0.042 | 1.11 | 6.9 |
| 2.7 | 3.03 | 2.67 | 3.00 | -0.02 | -0.20 | 0.11 | 0.35 | 0.08 | 0.35 | -0.03 | -0.30 | 0.02 | 1.704 | 0.076 | 2.08 | 6.9 |
| 2.8 | 2.84 | 2.71 | 2.79 | 0.02 | 0.02 | 0.06 | 0.34 | 0.06 | 0.33 | -0.05 | -0.26 | 0.03 | 1.669 | 0.073 | 2.06 | 6.4 |
| 2.9 | 2.90 | 2.74 | 2.86 | 0.04 | -0.03 | 0.06 | 0.15 | 0.10 | 0.15 | -0.01 | -0.06 | 0.00 | 1.683 | 0.039 | 1.14 | 6.5 |
| 3.0 | 3.18 | 2.70 | 3.12 | -0.01 | -0.28 | 0.09 | 0.20 | 0.10 | 0.20 | 0.01 | -0.12 | 0.01 | 1.733 | 0.048 | 1.47 | 7.2 |
| 3.1 | 3.26 | 2.72 | 3.21 | -0.06 | -0.33 | 0.12 | 0.68 | 0.09 | 0.64 | -0.05 | -0.58 | 0.06 | 1.756 | 0.134 | 4.20 | 7.9 |
| 3.2 | 2.63 | 2.71 | 2.66 | 0.03 | 0.31 | 0.03 | 0.95 | 0.08 | 0.88 | -0.14 | -0.85 | 0.13 | 1.645 | 0.194 | 6.28 | 7.5 |
| 3.3 | 2.29 | 2.73 | 2.41 | 0.11 | 0.72 | -0.05 | 0.41 | 0.04 | 0.38 | -0.05 | -0.32 | 0.06 | 1.577 | 0.088 | 2.96 | 5.6 |
| 3.4 | 2.55 | 2.77 | 2.78 | 0.06 | 0.60 | -0.05 | 0.11 | 0.03 | 0.17 | 0.00 | 0.02 | 0.00 | 1.643 | 0.031 | 1.06 | 5.9 |
| 3.5 | 2.75 | 2.81 | 3.00 | 0.03 | 0.50 | -0.04 | 0.14 | 0.02 | 0.50 | -0.03 | 0.23 | -0.06 | 1.692 | 0.065 | 2.32 | 6.7 |
| 3.6 | 2.75 | 2.86 | 2.65 | 0.05 | 0.25 | 0.03 | 0.23 | 0.02 | 0.77 | -0.05 | 0.38 | -0.11 | 1.662 | 0.103 | 3.74 | 6.6 |
| 3.7 | 2.72 | 2.90 | 2.42 | 0.07 | 0.06 | 0.09 | 0.16 | 0.02 | 0.44 | -0.03 | 0.24 | -0.07 | 1.639 | 0.064 | 2.40 | 6.0 |
| 3.8 | 2.81 | 2.97 | 2.61 | 0.07 | 0.10 | 0.09 | 0.13 | 0.05 | 0.30 | -0.03 | 0.18 | -0.04 | 1.673 | 0.048 | 1.85 | 6.4 |
| 3.9 | 2.87 | 2.98 | 2.70 | 0.07 | 0.10 | 0.10 | 0.15 | 0.10 | 0.36 | -0.02 | 0.20 | -0.03 | 1.690 | 0.060 | 2.36 | 6.7 |
| 4.0 | 2.92 | 3.00 | 2.72 | 0.08 | 0.10 | 0.10 | 0.17 | 0.08 | 0.42 | -0.02 | 0.24 | -0.04 | 1.699 | 0.066 | 2.69 | 6.8 |
| 4.1 | 2.96 | 3.09 | 2.69 | 0.10 | 0.05 | 0.14 | 0.23 | 0.06 | 0.50 | -0.01 | 0.30 | -0.02 | 1.708 | 0.077 | 3.20 | 7.0 |
| 4.2 | 2.95 | 3.25 | 2.60 | 0.09 | -0.06 | 0.14 | 0.31 | 0.09 | 0.58 | 0.03 | 0.36 | 0.05 | 1.715 | 0.096 | 4.08 | 7.2 |
| 4.3 | 2.83 | 3.40 | 2.35 | 0.05 | -0.24 | 0.07 | 0.33 | 0.36 | 0.43 | 0.02 | 0.25 | 0.07 | 1.695 | 0.110 | 4.80 | 6.9 |
| 4.4 | 2.80 | 3.22 | 2.50 | 0.06 | -0.19 | 0.03 | 0.18 | 0.58 | 0.15 | 0.00 | 0.08 | 0.03 | 1.687 | 0.091 | 4.04 | 6.7 |
| 4.5 | 2.91 | 3.13 | 2.69 | 0.07 | -0.09 | 0.03 | 0.12 | 0.59 | 0.16 | 0.01 | 0.07 | -0.01 | 1.708 | 0.086 | 3.90 | 7.0 |
| 4.6 | 3.00 | 3.02 | 2.78 | 0.07 | -0.05 | 0.07 | 0.13 | 0.70 | 0.23 | 0.02 | 0.11 | -0.05 | 1.715 | 0.103 | 4.79 | 7.1 |
| 4.7 | 3.07 | 2.84 | 2.82 | 0.05 | -0.05 | 0.10 | 0.16 | 0.51 | 0.30 | 0.03 | 0.17 | -0.02 | 1.708 | 0.095 | 4.50 | 7.0 |
| 4.8 | 3.10 | 3.19 | 2.81 | 0.04 | -0.11 | 0.10 | 0.20 | 0.39 | 0.37 | 0.00 | 0.21 | -0.02 | 1.744 | 0.092 | 4.50 | 7.5 |
| 4.9 | 3.14 | 3.27 | 2.76 | 0.09 | -0.18 | 0.13 | 0.21 | 0.97 | 0.37 | -0.01 | 0.20 | 0.00 | 1.755 | 0.148 | 7.34 | 7.9 |
| 5.0 | 3.17 | 2.61 | 2.76 | 0.11 | -0.22 | 0.11 | 0.24 | 1.14 | 0.30 | 0.04 | 0.16 | 0.03 | 1.696 | 0.165 | 8.37 | 7.3 |
| 5.1 | 3.23 | 2.37 | 2.92 | 0.06 | -0.21 | 0.07 | 0.22 | 0.65 | 0.25 | 0.08 | 0.12 | 0.02 | 1.689 | 0.111 | 5.72 | 6.8 |
| 5.2 | 3.35 | 2.52 | 3.05 | 0.02 | -0.21 | 0.09 | 0.30 | 0.49 | 0.44 | 0.07 | 0.14 | -0.03 | 1.728 | 0.119 | 6.27 | 7.3 |
| 5.3 | 3.31 | 2.51 | 2.93 | 0.00 | -0.28 | 0.14 | 0.45 | 0.40 | 0.58 | 0.03 | 0.11 | -0.01 | 1.714 | 0.139 | 7.46 | 7.2 |
| 5.4 | 3.24 | 2.54 | 2.84 | 0.01 | -0.29 | 0.12 | 0.41 | 0.27 | 0.57 | -0.01 | 0.05 | 0.00 | 1.699 | 0.123 | 6.72 | 6.9 |
| 5.5 | 3.31 | 2.63 | 2.79 | 0.04 | -0.27 | 0.14 | 0.35 | 0.12 | 0.48 | -0.03 | 0.01 | -0.01 | 1.709 | 0.093 | 5.17 | 6.9 |
| 5.6 | 3.43 | 2.80 | 2.92 | 0.06 | -0.23 | 0.18 | 0.37 | 0.05 | 0.40 | -0.03 | -0.01 | 0.01 | 1.749 | 0.078 | 4.44 | 7.5 |
| 5.7 | 3.51 | 2.94 | 3.04 | 0.08 | -0.21 | 0.17 | 0.49 | 0.06 | 0.53 | -0.02 | 0.01 | 0.05 | 1.781 | 0.101 | 5.82 | 8.0 |
| 5.8 | 3.50 | 3.07 | 2.99 | 0.09 | -0.19 | 0.16 | 0.52 | 0.08 | 0.61 | -0.03 | 0.04 | 0.07 | 1.789 | 0.113 | 6.64 | 8.2 |
| 5.9 | 3.59 | 3.19 | 3.00 | 0.15 | -0.22 | 0.13 | 0.56 | 0.13 | 0.66 | -0.02 | 0.10 | 0.08 | 1.809 | 0.124 | 7.39 | 8.5 |
| 6.0 | 3.64 | 3.28 | 2.96 | 0.16 | -0.29 | 0.12 | 0.64 | 0.19 | 0.68 | 0.07 | 0.10 | 0.04 | 1.821 | 0.139 | 8.43 | 8.7 |
| 6.1 | 3.74 | 3.34 | 3.01 | 0.08 | -0.30 | 0.17 | 0.69 | 0.24 | 0.72 | 0.10 | 0.16 | 0.02 | 1.839 | 0.149 | 9.20 | 9.0 |
| 6.2 | 3.82 | 3.48 | 2.96 | 0.08 | -0.51 | 0.20 | 0.83 | 0.25 | 0.81 | 0.06 | 0.25 | 0.07 | 1.857 | 0.170 | 10.66 | 9.4 |
| 6.3 | 3.92 | 3.65 | 2.92 | 0.10 | -0.79 | 0.19 | 0.87 | 0.42 | 0.80 | 0.10 | 0.11 | 0.10 | 1.879 | 0.185 | 11.81 | 9.7 |
| 6.4 | 4.29 | 3.68 | 2.97 | -0.01 | -1.01 | 0.22 | 1.17 | 0.66 | 0.81 | 0.12 | -0.28 | 0.12 | 1.923 | 0.229 | 14.83 | 10.3 |
| 6.5 | 4.17 | 3.57 | 2.98 | -0.03 | -0.81 | 0.20 | 1.96 | 0.84 | 0.94 | 0.00 | -0.82 | 0.21 | 1.919 | 0.326 | 21.45 | 10.9 |
| 6.6 | 3.47 | 3.45 | 2.83 | 0.05 | -0.30 | 0.13 | 2.28 | 0.87 | 1.06 | -0.07 | -0.99 | 0.24 | 1.843 | 0.380 | 25.44 | 10.7 |
| 6.7 | 2.89 | 3.43 | 2.62 | 0.17 | 0.08 | 0.07 | 2.07 | 0.85 | 0.97 | -0.06 | -0.85 | 0.23 | 1.765 | 0.367 | 24.94 | 10.0 |
| 6.8 | 2.72 | 3.50 | 2.63 | 0.23 | 0.27 | 0.04 | 1.66 | 0.87 | 0.78 | 0.06 | -0.57 | 0.19 | 1.746 | 0.316 | 21.79 | 9.2 |
| 6.9 | 2.73 | 3.46 | 2.69 | 0.19 | 0.26 | 0.02 | 1.42 | 0.97 | 0.70 | 0.16 | -0.32 | 0.15 | 1.746 | 0.295 | 20.60 | 8.7 |
| 7.0 | 2.89 | 3.46 | 2.83 | 0.13 | 0.18 | 0.04 | 1.20 | 0.93 | 0.62 | 0.19 | -0.18 | 0.11 | 1.768 | 0.259 | 18.41 | 8.6 |
| 7.1 | 3.09 | 3.57 | 2.94 | 0.07 | 0.06 | 0.09 | 1.21 | 0.95 | 0.70 | 0.23 | -0.07 | 0.11 | 1.808 | 0.264 | 18.99 | 9.1 |
| 7.2 | 3.25 | 3.67 | 2.97 | -0.02 | -0.15 | 0.10 | 1.27 | 1.08 | 0.73 | 0.22 | -0.07 | 0.14 | 1.837 | 0.279 | 20.38 | 9.6 |
| 7.3 | 3.35 | 3.72 | 3.05 | -0.11 | -0.27 | 0.12 | 1.46 | 1.24 | 0.75 | 0.16 | -0.27 | 0.17 | 1.863 | 0.309 | 22.85 | 10.2 |
| 7.4 | 3.37 | 3.68 | 3.16 | -0.10 | -0.18 | 0.10 | 1.63 | 1.46 | 0.81 | 0.01 | -0.45 | 0.22 | 1.877 | 0.345 | 25.91 | 10.7 |
| 7.5 | 3.35 | 3.55 | 3.26 | 0.03 | -0.08 | 0.03 | 1.89 | 1.56 | 0.99 | -0.03 | -0.52 | 0.25 | 1.881 | 0.393 | 29.89 | 11.2 |
| 7.6 | 3.10 | 3.45 | 3.22 | 0.07 | 0.04 | 0.00 | 2.13 | 1.58 | 1.17 | 0.02 | -0.61 | 0.21 | 1.857 | 0.437 | 33.69 | 11.4 |
| 7.7 | 2.72 | 3.46 | 3.09 | 0.12 | 0.30 | -0.01 | 2.18 | 1.51 | 1.37 | 0.03 | -0.61 | 0.20 | 1.818 | 0.463 | 36.16 | 11.4 |
| 7.8 | 2.44 | 3.66 | 2.86 | 0.19 | 0.44 | -0.01 | 1.86 | 1.56 | 1.31 | 0.09 | -0.39 | 0.19 | 1.784 | 0.442 | 34.95 | 10.7 |
| 7.9 | 2.56 | 3.78 | 2.85 | 0.21 | 0.43 | -0.05 | 1.56 | 1.93 | 1.16 | 0.24 | -0.25 | 0.20 | 1.802 | 0.430 | 34.39 | 10.5 |
| 8.0 | 2.84 | 3.55 | 3.01 | 0.09 | 0.35 | -0.06 | 1.54 | 2.24 | 1.09 | 0.38 | -0.11 | 0.13 | 1.825 | 0.445 | 36.07 | 10.8 |
| 8.1 | 2.87 | 3.41 | 3.14 | -0.10 | 0.28 | 0.00 | 1.75 | 2.32 | 1.32 | 0.38 | -0.17 | 0.16 | 1.838 | 0.489 | 40.12 | 11.5 |
| 8.2 | 2.89 | 3.27 | 2.98 | -0.27 | 0.35 | -0.08 | 1.73 | 2.59 | 1.42 | 0.30 | -0.11 | 0.17 | 1.822 | 0.525 | 43.66 | 11.7 |
| 8.3 | 3.09 | 2.90 | 3.01 | -0.33 | 0.34 | -0.07 | 2.03 | 2.75 | 1.40 | 0.02 | -0.11 | 0.08 | 1.823 | 0.566 | 47.60 | 12.2 |
| 8.4 | 2.67 | 2.53 | 3.03 | -0.06 | 0.43 | 0.02 | 2.47 | 2.75 | 1.57 | -0.10 | 0.01 | 0.07 | 1.774 | 0.637 | 54.26 | 12.6 |
| 8.5 | 2.23 | 2.17 | 2.89 | 0.03 | 0.33 | 0.06 | 2.25 | 2.60 | 1.70 | 0.10 | 0.18 | 0.18 | 1.688 | 0.647 | 55.75 | 11.9 |
| 8.6 | 2.13 | 1.96 | 2.70 | -0.08 | 0.16 | -0.05 | 2.06 | 2.28 | 1.72 | 0.14 | 0.18 | 0.23 | 1.627 | 0.621 | 54.11 | 10.9 |
| 8.7 | 2.06 | 1.94 | 2.56 | -0.13 | 0.12 | -0.12 | 1.87 | 2.02 | 1.59 | 0.12 | 0.09 | 0.14 | 1.587 | 0.576 | 50.83 | 9.9 |
| 8.8 | 2.10 | 2.01 | 2.63 | -0.17 | 0.16 | -0.07 | 1.74 | 1.79 | 1.44 | 0.05 | 0.10 | 0.10 | 1.587 | 0.522 | 46.54 | 9.0 |
| 8.9 | 2.13 | 2.16 | 2.75 | -0.09 | 0.09 | -0.04 | 1.68 | 1.75 | 1.51 | -0.02 | 0.18 | 0.13 | 1.615 | 0.509 | 45.95 | 9.1 |
| 9.0 | 2.13 | 2.12 | 2.73 | -0.03 | -0.02 | -0.11 | 1.62 | 1.78 | 1.61 | 0.03 | 0.10 | 0.17 | 1.612 | 0.519 | 47.30 | 9.2 |
| 9.1 | 2.18 | 2.10 | 2.66 | -0.05 | 0.02 | -0.16 | 1.51 | 1.63 | 1.66 | 0.10 | 0.05 | 0.06 | 1.600 | 0.500 | 46.15 | 8.8 |
| 9.2 | 2.26 | 2.24 | 2.60 | -0.12 | -0.01 | -0.09 | 1.52 | 1.54 | 1.65 | 0.12 | 0.03 | 0.00 | 1.613 | 0.486 | 45.35 | 8.7 |
| 9.3 | 2.26 | 2.34 | 2.57 | -0.19 | 0.03 | -0.03 | 1.49 | 1.59 | 1.62 | 0.08 | -0.01 | -0.01 | 1.619 | 0.484 | 45.65 | 8.8 |
| 9.4 | 2.30 | 2.36 | 2.59 | -0.22 | 0.05 | 0.04 | 1.43 | 1.64 | 1.57 | -0.01 | 0.00 | 0.01 | 1.626 | 0.476 | 45.31 | 8.7 |
| 9.5 | 2.38 | 2.34 | 2.66 | -0.16 | 0.05 | 0.07 | 1.38 | 1.65 | 1.61 | -0.10 | 0.00 | 0.08 | 1.638 | 0.472 | 45.41 | 8.8 |
| 9.6 | 2.52 | 2.37 | 2.62 | -0.09 | 0.04 | 0.05 | 1.35 | 1.55 | 1.67 | -0.10 | 0.01 | 0.13 | 1.649 | 0.461 | 44.89 | 8.8 |
| 9.7 | 2.70 | 2.58 | 2.63 | -0.08 | 0.02 | 0.05 | 1.43 | 1.58 | 1.61 | -0.08 | -0.03 | 0.15 | 1.687 | 0.456 | 44.87 | 9.2 |
| 9.8 | 2.76 | 2.60 | 2.68 | -0.06 | 0.08 | 0.00 | 1.60 | 1.75 | 1.63 | -0.11 | -0.09 | 0.23 | 1.708 | 0.486 | 48.26 | 9.8 |
| 9.9 | 2.75 | 2.64 | 2.78 | -0.02 | 0.20 | -0.10 | 1.65 | 1.77 | 1.57 | -0.12 | -0.05 | 0.21 | 1.719 | 0.484 | 48.61 | 9.9 |
| 10.0 | 2.88 | 2.74 | 3.05 | 0.06 | 0.22 | -0.12 | 1.69 | 1.92 | 1.72 | -0.12 | 0.06 | 0.13 | 1.773 | 0.501 | 50.77 | 10.7 |
| 10.1 | 2.99 | 2.71 | 3.07 | 0.12 | 0.19 | -0.09 | 1.93 | 2.14 | 2.07 | 0.00 | 0.11 | 0.09 | 1.801 | 0.568 | 58.15 | 11.8 |
| 10.2 | 2.91 | 2.59 | 2.97 | 0.01 | 0.25 | -0.03 | 2.14 | 2.30 | 2.22 | 0.11 | 0.13 | 0.11 | 1.791 | 0.620 | 64.06 | 12.4 |
| 10.3 | 2.83 | 2.42 | 2.92 | -0.10 | 0.25 | -0.07 | 2.24 | 2.39 | 2.40 | 0.04 | 0.33 | 0.19 | 1.777 | 0.660 | 68.89 | 12.8 |
| 10.4 | 2.82 | 2.30 | 2.87 | -0.08 | 0.13 | -0.16 | 2.31 | 2.37 | 2.50 | -0.04 | 0.41 | 0.13 | 1.767 | 0.678 | 71.49 | 13.0 |
| 10.5 | 2.86 | 2.21 | 2.94 | -0.05 | 0.04 | -0.12 | 2.50 | 2.35 | 2.86 | -0.05 | 0.59 | 0.05 | 1.786 | 0.720 | 76.58 | 13.7 |
| 10.6 | 2.79 | 2.26 | 2.52 | -0.07 | -0.33 | -0.04 | 2.74 | 2.34 | 3.28 | -0.05 | 0.63 | 0.07 | 1.773 | 0.787 | 84.51 | 14.8 |
| 10.7 | 2.57 | 2.24 | 2.08 | -0.07 | -0.55 | -0.07 | 3.00 | 2.45 | 3.28 | -0.14 | 0.39 | 0.15 | 1.732 | 0.840 | 91.07 | 15.5 |
| 10.8 | 2.33 | 2.24 | 1.81 | 0.06 | -0.59 | -0.13 | 3.04 | 2.56 | 3.22 | -0.17 | 0.15 | 0.10 | 1.697 | 0.867 | 94.88 | 15.8 |
| 10.9 | 2.17 | 2.06 | 1.54 | 0.12 | -0.52 | -0.09 | 3.13 | 2.78 | 3.21 | -0.07 | 0.01 | 0.10 | 1.662 | 0.915 | 101.05 | 16.4 |
| 11.0 | 2.00 | 1.88 | 1.29 | 0.10 | -0.52 | -0.14 | 3.17 | 2.75 | 3.09 | -0.04 | -0.01 | 0.13 | 1.610 | 0.933 | 104.04 | 16.6 |
| 11.1 | 1.82 | 1.80 | 1.08 | 0.11 | -0.60 | -0.19 | 3.28 | 2.89 | 3.01 | 0.00 | -0.15 | 0.05 | 1.581 | 0.967 | 108.77 | 17.3 |
| 11.2 | 1.55 | 1.48 | 0.82 | 0.08 | -0.54 | -0.09 | 3.31 | 2.92 | 2.86 | 0.03 | -0.34 | 0.00 | 1.512 | 1.002 | 113.75 | 17.8 |
| 11.3 | 1.31 | 1.31 | 0.69 | 0.04 | -0.43 | -0.08 | 3.33 | 2.86 | 2.63 | 0.07 | -0.48 | 0.07 | 1.457 | 1.009 | 115.53 | 17.7 |
| 11.4 | 0.99 | 1.04 | 0.54 | -0.05 | -0.24 | -0.11 | 3.29 | 2.80 | 2.47 | 0.00 | -0.57 | 0.05 | 1.385 | 1.030 | 119.06 | 18.1 |
| 11.5 | 0.66 | 0.88 | 0.42 | 0.01 | -0.05 | -0.07 | 3.12 | 2.56 | 2.17 | -0.10 | -0.52 | 0.05 | 1.294 | 1.011 | 117.81 | 17.6 |
| 11.6 | 0.44 | 0.85 | 0.48 | 0.12 | 0.04 | -0.09 | 2.77 | 2.38 | 1.89 | -0.08 | -0.40 | 0.10 | 1.227 | 0.956 | 112.43 | 16.4 |
| 11.7 | 0.45 | 0.87 | 0.61 | 0.14 | 0.00 | -0.13 | 2.45 | 2.29 | 1.75 | -0.02 | -0.32 | 0.08 | 1.204 | 0.898 | 106.45 | 15.0 |
| 11.8 | 0.56 | 0.80 | 0.66 | 0.16 | -0.03 | -0.12 | 2.26 | 2.23 | 1.66 | 0.00 | -0.38 | 0.09 | 1.190 | 0.861 | 102.92 | 14.0 |
| 12.0 | 0.69 | 0.76 | 0.80 | 0.15 | 0.14 | -0.22 | 2.24 | 1.97 | 1.51 | 0.18 | -0.31 | -0.03 | 1.183 | 0.805 | 97.94 | 12.6 |
| 12.5 | 0.20 | 0.97 | 0.65 | 0.07 | 0.38 | -0.16 | 1.98 | 2.23 | 1.58 | 0.21 | -0.12 | 0.02 | 1.147 | 0.841 | 106.59 | 14.5 |
| 13.0 | 0.35 | 0.31 | 0.80 | -0.10 | 0.19 | -0.06 | 1.25 | 1.35 | 1.15 | 0.10 | -0.04 | -0.02 | 0.956 | 0.653 | 85.99 | 10.6 |
| 13.5 | 0.44 | 0.52 | 0.86 | -0.11 | 0.13 | -0.09 | 1.03 | 0.86 | 1.07 | -0.02 | 0.00 | -0.02 | 0.939 | 0.525 | 71.88 | 7.5 |
| 14.0 | 0.81 | 0.95 | 1.03 | -0.05 | 0.08 | -0.08 | 0.84 | 0.87 | 0.78 | -0.04 | 0.03 | -0.03 | 1.043 | 0.398 | 56.47 | 3.8 |
| 14.5 | 1.00 | 1.12 | 1.27 | 0.00 | 0.09 | -0.12 | 0.83 | 0.85 | 0.84 | -0.03 | 0.02 | -0.04 | 1.126 | 0.373 | 54.80 | 3.4 |
| 15.0 | 1.11 | 1.20 | 1.35 | -0.06 | 0.07 | -0.03 | 0.79 | 0.89 | 0.87 | 0.02 | -0.02 | -0.02 | 1.163 | 0.365 | 55.55 | 3.4 |
| 15.5 | 1.24 | 1.24 | 1.30 | -0.03 | 0.06 | -0.01 | 0.96 | 1.08 | 0.98 | 0.02 | 0.02 | -0.08 | 1.199 | 0.421 | 66.06 | 4.3 |
| 16.0 | 1.21 | 1.24 | 1.39 | -0.01 | 0.03 | -0.01 | 1.00 | 1.09 | 1.07 | 0.02 | -0.02 | -0.08 | 1.212 | 0.435 | 70.61 | 4.6 |
| 16.5 | 1.22 | 1.16 | 1.31 | -0.02 | 0.02 | -0.01 | 1.06 | 1.13 | 1.09 | -0.02 | 0.04 | 0.00 | 1.198 | 0.457 | 76.40 | 4.9 |
| 17.0 | 1.07 | 1.11 | 1.21 | -0.04 | 0.04 | 0.02 | 1.02 | 1.07 | 1.14 | -0.02 | 0.00 | -0.02 | 1.160 | 0.464 | 79.89 | 4.9 |
| 17.5 | 1.06 | 1.12 | 1.23 | 0.03 | 0.04 | -0.02 | 0.95 | 1.10 | 1.06 | -0.02 | -0.06 | -0.05 | 1.156 | 0.448 | 79.44 | 4.6 |
| 18.0 | 1.11 | 1.11 | 1.25 | 0.01 | 0.07 | 0.03 | 1.04 | 1.04 | 1.11 | -0.01 | 0.02 | -0.01 | 1.167 | 0.454 | 82.82 | 4.8 |
| 18.5 | 1.14 | 1.13 | 1.21 | -0.03 | 0.07 | -0.02 | 1.02 | 1.01 | 1.15 | 0.03 | 0.03 | 0.00 | 1.168 | 0.454 | 85.17 | 4.8 |
| 19.0 | 1.07 | 1.03 | 1.11 | -0.02 | 0.00 | -0.02 | 1.01 | 1.04 | 1.10 | 0.00 | 0.06 | -0.01 | 1.134 | 0.463 | 89.22 | 4.9 |
| 19.5 | 1.08 | 1.06 | 1.12 | -0.04 | 0.00 | -0.05 | 1.05 | 1.06 | 1.14 | -0.02 | 0.01 | 0.01 | 1.145 | 0.472 | 93.34 | 5.1 |
| 20.0 | 1.02 | 1.03 | 1.07 | 0.00 | 0.00 | -0.03 | 1.01 | 1.06 | 1.15 | -0.02 | 0.00 | -0.02 | 1.127 | 0.477 | 96.71 | 5.1 |
| 20.5 | 1.03 | 1.04 | 1.04 | 0.01 | 0.01 | -0.04 | 1.08 | 1.09 | 1.14 | -0.03 | 0.03 | -0.04 | 1.130 | 0.488 | 101.31 | 5.3 |
| 21.0 | 0.96 | 0.99 | 1.01 | 0.01 | 0.02 | -0.02 | 1.09 | 1.10 | 1.13 | -0.01 | 0.01 | -0.02 | 1.110 | 0.499 | 106.16 | 5.6 |
| 21.5 | 0.95 | 0.94 | 1.00 | 0.02 | 0.01 | 0.02 | 1.02 | 1.09 | 1.06 | -0.02 | 0.01 | -0.05 | 1.093 | 0.483 | 105.35 | 5.3 |
| 22.0 | 0.94 | 0.92 | 0.96 | 0.01 | 0.00 | 0.04 | 1.10 | 1.09 | 1.16 | 0.03 | -0.04 | -0.06 | 1.096 | 0.510 | 113.77 | 5.8 |
| 22.5 | 0.90 | 0.92 | 0.98 | 0.02 | 0.05 | 0.05 | 1.07 | 1.14 | 1.20 | -0.02 | -0.02 | -0.07 | 1.095 | 0.517 | 118.00 | 6.0 |
| 23.0 | 0.77 | 0.81 | 0.80 | 0.02 | 0.01 | 0.07 | 1.11 | 1.12 | 1.25 | 0.01 | 0.01 | 0.01 | 1.049 | 0.552 | 128.63 | 6.8 |
| 23.5 | 0.72 | 0.68 | 0.71 | -0.01 | 0.02 | 0.04 | 1.09 | 1.25 | 1.17 | 0.00 | 0.02 | 0.02 | 1.017 | 0.576 | 137.21 | 7.5 |
| 24.0 | 0.68 | 0.60 | 0.70 | -0.04 | 0.03 | 0.02 | 1.01 | 1.13 | 1.16 | 0.02 | 0.04 | 0.02 | 0.985 | 0.558 | 135.84 | 7.4 |
| 24.5 | 0.60 | 0.57 | 0.53 | -0.01 | 0.02 | 0.01 | 1.05 | 1.04 | 1.10 | -0.02 | 0.01 | 0.05 | 0.942 | 0.565 | 140.34 | 7.9 |
| 25.0 | 0.59 | 0.48 | 0.52 | 0.01 | 0.04 | -0.04 | 1.02 | 0.99 | 1.01 | -0.04 | 0.02 | 0.02 | 0.913 | 0.550 | 139.40 | 7.9 |

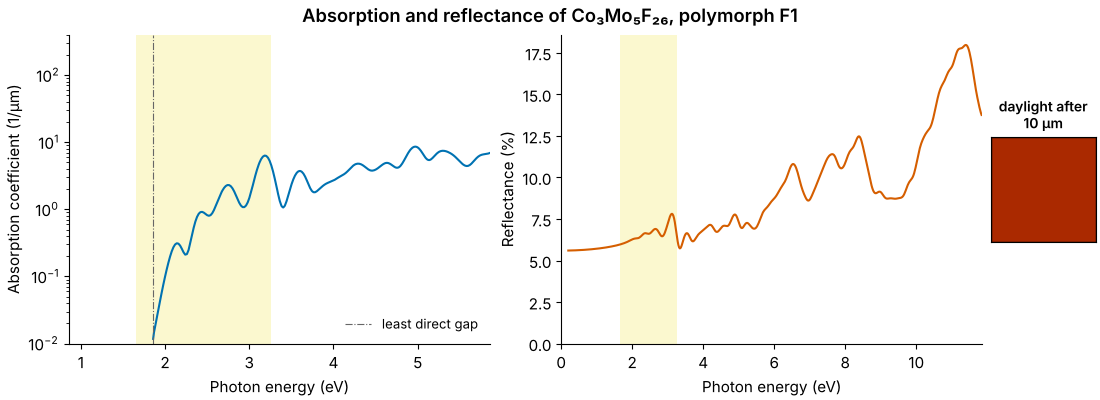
The absorption coefficient of the mean permittivity (left), and the reflectance face on as a mean over polarisations, smoothed by 0.05 eV (middle), moved up by 1.04 eV to HSE06's gap. Yellow marks the visible range. The square is the colour of daylight after 10 µm of the crystal, with no loss to reflection.

Daylight that has passed 10 µm of the crystal has the CIELAB coordinates L* 38, a* 50, b* 65, which is dark orange. With no shift it has L* 0, a* 0, b* 0, which is black. Daylight and the eye are the CIE's standards, D65 and the observer of 1931.

These are the most prominent peaks of the mean ε₂ between bands below 12 eV, after smoothing by 0.1 eV. The shares are those of the transitions within 0.25 eV of each, by the shells on which they start and end.

| Energy (eV) | ε₂ | Largest shares |
| --- | --- | --- |
| 3.18 | 0.46 | Co d → Mo d 58%, Co d → F p 16% and Mo d → Mo d 10% |
| 4.98 | 0.49 | Co d → Mo d 35%, Mo d → Mo d 17% and F p → Mo d 15% |
| 6.62 | 1.29 | F p → Mo d 60%, F p → F p 15% and Co d → Mo d 13% |
| 8.44 | 2.16 | F p → Mo d 61%, F p → F p 12% and Co d → Mo d 9% |
| 11.08 | 3.03 | F p → Mo d 51%, F p → Co d 17% and F p → F p 14% |

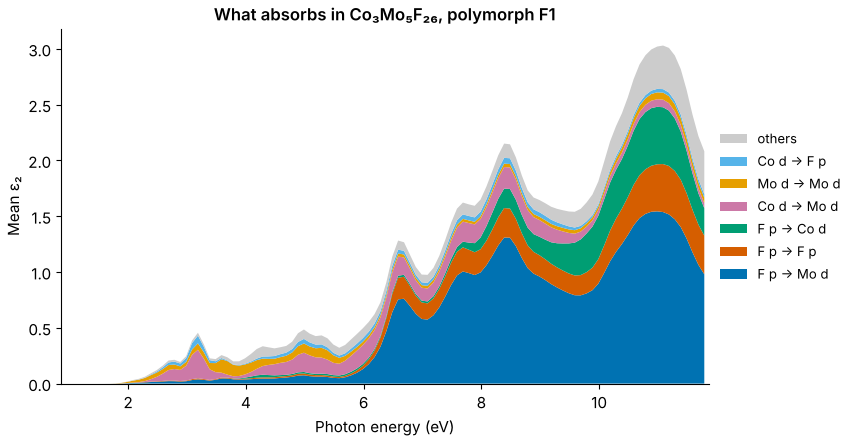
The mean ε₂, moved up by 1.04 eV to HSE06's gap, smoothed by 0.1 eV and split by the shells on which its transitions start and end. The shares are those at the coarser mesh's points, by the states' weights in the atoms' spheres.

#### Energy loss and films

A fast electron loses energy in proportion to −Im(1/ε), which peaks at a plasmon, where ε₁ passes through zero. A peak at which ε₁ stays far from zero comes from transitions between bands, and the main plasmon can lie above the range shown. Local fields, which are left out, move such peaks, and transitions above 30 eV count here only by their static part. The curve is highest near the end of its range, and isn't reliable there, since local fields can damp such a rise strongly and the calculated bands are running out.

A free-standing film of thickness d passes the share |(1 − r²) e^(iδ) / (1 − r² e^(2iδ))|² of the light, with r = (√ε − 1)/(√ε + 1) and δ = 2π √ε d/λ. The table gives it in %, for the mean permittivity.

| Wavelength (nm) | 50 nm | 200 nm | 1000 nm |
| --- | --- | --- | --- |
| 193 | 39.4 | 3.2 | 0.0 |
| 248 | 56.9 | 16.4 | 0.0 |
| 355 | 69.8 | 61.1 | 9.8 |
| 405 | 65.4 | 48.8 | 5.0 |
| 486 | 76.7 | 66.8 | 39.4 |
| 589 | 83.7 | 89.4 | 63.7 |
| 656 | 87.4 | 99.5 | 96.8 |
| 1064 | 94.7 | 81.5 | 98.9 |
| 1550 | 97.4 | 80.7 | 97.8 |
| 2500 | 99.0 | 88.2 | 86.0 |

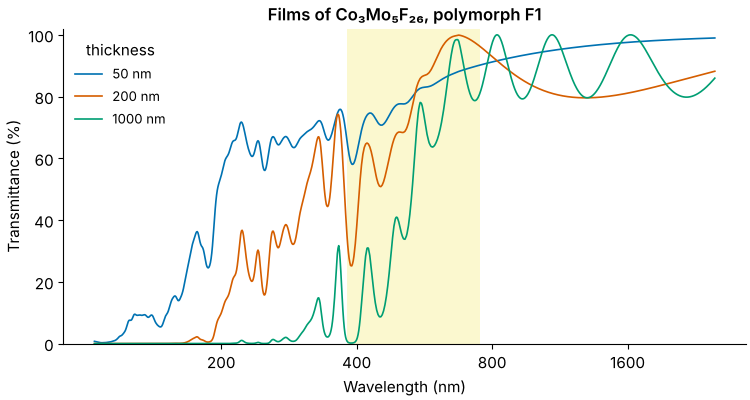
The transmittance of free-standing films of fine grains, with their interference fringes, moved up by 1.04 eV to HSE06's gap. Yellow marks the visible range.

#### Refractive index

Under the gap the principal indices are the roots of the tensor's eigenvalues, and the birefringence is the greatest less the least. The lattice's part, which lowers the index in the infrared, is left out.

| Wavelength (nm) | Least | Middle | Greatest | Mean | Birefringence |
| --- | --- | --- | --- | --- | --- |
| 1064 | 1.599 | 1.631 | 1.663 | 1.631 | 0.064 |
| 1550 | 1.594 | 1.625 | 1.655 | 1.625 | 0.062 |
| 2500 | 1.591 | 1.622 | 1.651 | 1.621 | 0.061 |
| 5000 | 1.589 | 1.621 | 1.650 | 1.620 | 0.060 |

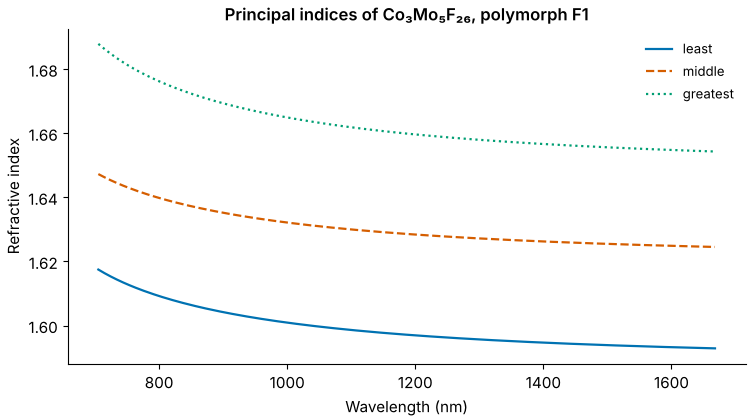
The three principal refractive indices where the crystal doesn't absorb by direct transitions, moved up by 1.04 eV to HSE06's gap. The lattice's part is left out.

Up to 1.39 eV the mean permittivity fits Sellmeier's form n² = 2.2731 + 0.3502 λ²/(λ² − 0.10927), with λ in µm, and misses by 2.6e-05 as a root mean square. From it come the group index, n − λ dn/dλ, and the dispersion of the group velocity, λ³/(2πc²) d²n/dλ². The lattice's part, which turns the dispersion negative in the infrared, is left out.

| Wavelength (nm) | Index | Group index | Dispersion (fs²/mm) |
| --- | --- | --- | --- |
| 1064 | 1.631 | 1.657 | 163 |
| 1550 | 1.625 | 1.636 | 94 |
| 2500 | 1.622 | 1.626 | 53 |

#### As a solar absorber

A film of thickness d with a mirror behind it absorbs the share 1 − exp(−2αd) of each energy in the standard spectrum AM1.5G (ASTM G173, 1000 W/m²), which gives its short-circuit current J. Its dark current is taken as the emission of a perfect absorber with its gap of 1.6431 eV, without spin–orbit coupling, at 300 K: J₀ = 2πq (kT)³ (x² + 2x + 2) exp(−x)/(h³c²) = 2.85e-22 mA/cm², with q the electron's charge and x the gap over kT. So a weak edge lowers the current, and isn't allowed to raise the open-circuit voltage, V = kT ln(J/J₀ + 1)/q. The efficiency is the greatest power on the diode's curve, J × V × the fill factor, over the sunlight's. All the sunlight above the gap would give 24.3 mA/cm² and 30.1%, which is Shockley and Queisser's limit. Defects, reflection and transport are left out.

| Thickness (nm) | J (mA/cm²) | Share of the light above the gap (%) | V (V) | Fill factor | Efficiency (%) |
| --- | --- | --- | --- | --- | --- |
| 50 | 1.42 | 6 | 1.292 | 0.903 | 1.7 |
| 100 | 2.58 | 11 | 1.307 | 0.904 | 3.0 |
| 200 | 4.37 | 18 | 1.321 | 0.905 | 5.2 |
| 500 | 7.61 | 31 | 1.335 | 0.906 | 9.2 |
| 1000 | 10.23 | 42 | 1.343 | 0.906 | 12.4 |
| 2000 | 12.58 | 52 | 1.348 | 0.906 | 15.4 |
| 5000 | 15.04 | 62 | 1.353 | 0.907 | 18.4 |

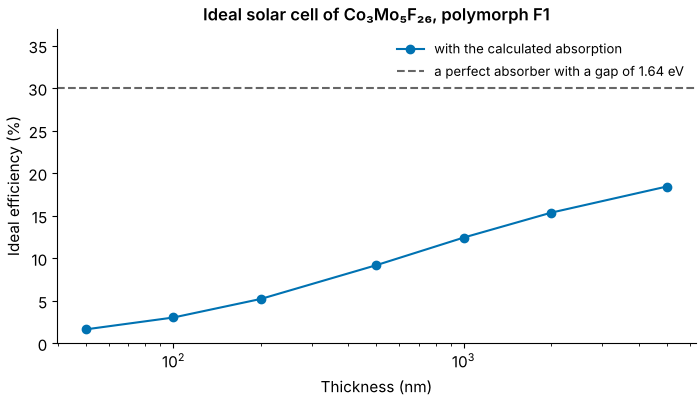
An ideal solar cell's efficiency against the film's thickness, with two passes of the light and a perfect absorber's dark current.

#### Error bars

Each value was found again from the coarser mesh's spectrum, and with the gap raised by its own error bar. Its error bar is the root of the sum of the two changes' squares. That covers the sampling of the Brillouin zone alone. The last column has each value with r²SCAN+rVV10+U's own gap. Neither covers excitons, local fields or the lattice's motion.

|  | Finer mesh | Coarser mesh | Gap raised by its error bar | ± | With no shift |
| --- | --- | --- | --- | --- | --- |
| Mean electronic permittivity after the shift | 2.623 | 2.624 | 2.623 | 0.001 | 2.831 |
| Least principal permittivity | 2.524 | 2.526 | 2.524 | 0.001 | 2.712 |
| Greatest principal permittivity | 2.719 | 2.720 | 2.719 | 0.000 | 2.956 |
| Mean index at 1064 nm | 1.6310 | 1.6312 | 1.6309 | 0.0002 | – |
| Birefringence at 1064 nm without local fields | 0.0635 | 0.0634 | 0.0635 | 0.0002 | – |
| Energy at which absorption first reaches 1 per µm (eV) | 2.584 | 2.589 | 2.584 | 0.005 | 1.622 |
| Absorption 0.5 eV above the least direct gap (1/µm) | 0.65 | 0.33 | 0.65 | 0.32 | 0.36 |
| Absorption 1 eV above the least direct gap (1/µm) | 1.44 | 1.72 | 1.44 | 0.27 | 0.90 |
| Ideal solar efficiency of a 500 nm film (%) | 9.20 | 8.92 | 9.19 | 0.27 | 7.30 |
| Ideal solar efficiency of a 2 µm film (%) | 15.37 | 15.50 | 15.36 | 0.13 | 11.98 |
| Solar limit of a perfect absorber with the same gap (%) | 30.07 | 30.07 | 30.06 | 0.01 | 19.28 |
| Reflectance at 589 nm (%) | 6.34 | 6.32 | 6.34 | 0.02 | 8.36 |

The error bar of HSE06's gaps is the 0.0006 eV between its two meshes, and covers the mesh alone.

#### Limits

The least gap is 0.22 eV under the least direct one, and absorption between the two, which needs a phonon, a turned spin or both, is left out.

The shift rests on HSE06. Another hybrid can give another gap, which the error bars don't cover.

Local fields differ between the axes, so they can change the birefringence by far more than its error bar here. A self-consistent response to a field includes them, and this spectrum doesn't.

Gaussians at a few k-points give the absorption just above the edge as separate bumps, and what they spill under the least direct gap is cut from ε₂ but kept in ε₁. So the onset and any thin film's efficiency are rough.

Transitions within an open shell (d–d or f–f), which are weak but can set a crystal's colour, aren't described by independent electrons. Nor are the multiplets and the pull of a hole left in such a shell, so an edge that starts on one is rough.



Further known sources of error: the limited number of empty bands.

## The gap against temperature of Co3Mo5F26 in polymorph F1

Structure: F1-1 (P-1), 34 atoms; these results are for that ordering alone
Spins: collinear, with opposed sublattices (Co↑, Co↓, Co↑, Mo↑, Mo↓, Mo↑, Mo↓, Mo↓), held fully ordered at every temperature; U − J: Co 2.5 eV, Mo 1.3 eV, from the calculation of the Hubbard U

Atoms move even at 0 K, and that moves the band edges. The shift is found here by freezing the motion. In a supercell every phonon is given its root mean square amplitude at a temperature, with a random sign, and DFT gives the levels of that one arrangement. Each pattern of signs is calculated forward and reversed, which cancels every term that is odd in the displacements, and several patterns show how much is left of the cross terms between modes. The same signs serve at every temperature. Freezing the atoms is sound between levels that lie far more than a phonon's energy apart, and is rough for closer ones.

The levels are from VASP with r²SCAN+rVV10+U at a cutoff of 500 eV. The density is summed at the one wave vector (¼, ¼, ¼) of the supercell, which can split degenerate levels a little, and the wave vectors of the band edges are added with no weight. The weighted point alone sets the Fermi level, so the occupations that VASP prints at the others mean nothing, and the edges are found by counting bands. Only differences from the same supercell at rest are used. A single edge's shift is measured from the cell's mean electrostatic potential, and only the gap's is free of that reference.

### The magnetic state

The crystal's own cell was first run in r²SCAN+rVV10+U with its moment free, at 600 eV and on a 5×3×2 mesh. VASP's last line, and its levels at the edges, were:

```
   1 F= -.32876383E+03 E0= -.32876383E+03  d E =-.700346E-25  mag=     0.9992
 spin component 1
 k-point     9 :       0.0000    0.0000    0.5000
  band No.  band energies     occupation
    151       2.4334      1.00000
    152       2.5083      1.00000
    153       3.9626      0.00000
    154       3.9688      0.00000
 spin component 2
 k-point     3 :       0.4000    0.0000    0.0000
  band No.  band energies     occupation
    150       2.1250      1.00000
    151       2.3002      1.00000
    152       3.1156      0.00000
    153       3.6258      0.00000
```

The moments within the atoms' spheres, in μB, are +2.63 on Co, −2.63 on Co, +2.63 on Co, +0.99 on Mo, −1.00 on Mo, +0.99 on Mo, −0.99 on Mo and −0.99 on Mo, and the gap is 0.607 eV. Every supercell is held at this cell's net moment, 1 μB for each cell in it, and takes these edges' wave vectors. The supercells' energies can't be compared with this one, as their cutoff and wave vectors differ.

### The supercells and their phonons

A displaced supercell samples only the phonons whose waves fit it, so it should be wide in every direction. Among the multiples of the cell of its size, the roundest was taken, and a smaller one to show how much the size matters.

| Supercell | Atoms | Rows, in the cell's vectors | Lengths (Å) | Volume (Å³) |
| --- | --- | --- | --- | --- |
| Main | 68 | −1 −1 0; −1 1 0; 0 0 −1 | 8.84, 9.10, 12.12 | 872 |
| Small | 34 | 1 0 0; 0 1 0; 0 0 1 | 5.04, 7.42, 12.12 | 436 |

The phonons come from PET-MAD, a potential learned from r²SCAN, which is the one meant here unless another is named, by displacements of 0.02 Å at DFT's lattice. Its atoms were first relaxed, and moved by at most 0.171 Å. The modes are then laid on DFT's own positions. All of that took 72 s of wall time on 16 virtual x86-64 CPUs (AMD EPYC), loading included. The main supercell has 201 modes besides the translations, all real. Their frequencies in THz are:

```
1.71 1.78 1.83 2.16 2.17 2.22 2.30 2.48 2.54 2.59 2.64 2.73 2.78 2.83 2.87 2.95
2.95 3.01 3.07 3.10 3.24 3.25 3.25 3.35 3.42 3.48 3.54 3.55 3.56 3.60 3.61 3.67
3.68 3.83 3.86 3.94 3.95 4.02 4.02 4.08 4.08 4.17 4.19 4.29 4.35 4.40 4.43 4.47
4.52 4.53 4.60 4.61 4.63 4.76 4.79 4.90 4.92 4.97 5.13 5.16 5.24 5.25 5.26 5.27
5.28 5.46 5.63 5.67 5.73 5.76 5.85 5.96 5.99 6.00 6.04 6.09 6.19 6.32 6.38 6.48
6.50 6.52 6.55 6.57 6.61 6.65 6.71 6.74 6.78 6.81 6.82 7.00 7.05 7.09 7.16 7.21
7.27 7.31 7.32 7.41 7.51 7.57 7.61 7.68 7.72 7.77 7.88 7.98 7.98 8.05 8.11 8.12
8.21 8.25 8.30 8.34 8.39 8.44 8.45 8.48 8.67 8.68 8.68 8.79 8.79 8.88 9.16 9.31
9.46 9.83 10.12 10.13 10.27 10.36 10.69 10.70 10.77 10.81 10.82 10.89 11.06 11.20 11.34 11.41
11.67 11.68 11.70 11.75 11.99 12.12 12.15 12.34 12.42 12.48 12.60 12.71 12.85 12.91 13.12 13.26
13.28 13.52 13.59 13.60 13.74 14.01 14.02 14.07 14.09 14.15 14.27 14.30 14.40 14.40 14.50 14.58
14.68 14.78 14.80 14.81 14.84 14.85 14.97 15.10 15.15 15.32 15.33 15.37 15.54 15.61 15.64 15.82
15.84 18.92 18.98 19.12 19.24 19.50 20.00 20.23 20.41
```

A mode of angular frequency ω has the mean square amplitude σ² = (ħ/2ω) coth(ħω/2kT), in coordinates weighted by the square root of the mass. Summed over the modes, that gives each element's root mean square displacement along one axis, in pm:

| T (K) | F | Co | Mo |
| --- | --- | --- | --- |
| 0 | 6.4 | 3.7 | 3.3 |
| 75 | 6.9 | 4.0 | 3.9 |
| 150 | 8.2 | 4.8 | 4.9 |
| 300 | 10.9 | 6.3 | 6.6 |
| 600 | 15.0 | 8.7 | 9.3 |

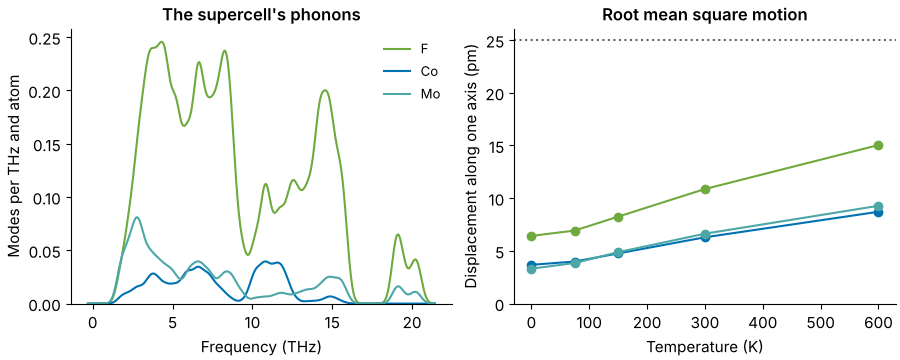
The phonons from which the supercell of 68 atoms is displaced, divided among the elements by their shares of each mode's kinetic energy (left), and each element's harmonic motion (right). Temperatures at which any element passes the dotted line aren't used.

Harmonic motion is taken as a guide only up to 25 pm, and the supercells are displaced as at 0, 300 and 600 K.

### The main supercell, of 68 atoms

At rest its 606 electrons fill 304 and 302 bands in the two spins. VASP's settings, its cycles and its levels round the gap were:

```
ENCUT = 500
EDIFF = 2.0399999999999998e-05
NBANDS = 366
ISMEAR = 0
SIGMA = 0.02
ISPIN = 2
NUPDOWN = 2
LDAU = True
LDAUL = -1 2 2
LDAUU = 0.0 2.5 1.3
METAGGA = R2SCAN
LUSE_VDW = True
BPARAM = 11.95
CPARAM = 0.0093
ISYM = -1
```

```
       N       E                     dE             d eps       ncg     rms          rms(c)
DAV:   1     0.166789346628E+05    0.16679E+05   -0.26491E+05  6900   0.254E+03
DAV:   2     0.372364963050E+04   -0.12955E+05   -0.11802E+05  6600   0.118E+03
DAV:   3    -0.101673363651E+03   -0.38253E+04   -0.35696E+04  8620   0.686E+02
DAV:   4    -0.825344562915E+03   -0.72367E+03   -0.66253E+03  8820   0.362E+02
DAV:   5    -0.961898200571E+03   -0.13655E+03   -0.12428E+03  8820   0.254E+02
DAV:   6    -0.988658023267E+03   -0.26760E+02   -0.24482E+02  8660   0.115E+02    0.793E+01
DAV:   7    -0.711913588955E+03    0.27674E+03   -0.34087E+02  7960   0.153E+02    0.106E+02
DAV:   8    -0.649664077522E+03    0.62250E+02   -0.11828E+02  7750   0.183E+02    0.406E+01
DAV:   9    -0.652019835448E+03   -0.23558E+01   -0.94556E+01  8480   0.587E+01    0.523E+01
DAV:  10    -0.647848539304E+03    0.41713E+01   -0.42917E+01  8500   0.485E+01    0.403E+01
DAV:  11    -0.646983826340E+03    0.86471E+00   -0.20717E+01  8590   0.430E+01    0.230E+01
DAV:  12    -0.649162480548E+03   -0.21787E+01   -0.53748E+00  8670   0.208E+01    0.197E+01
DAV:  13    -0.650099053162E+03   -0.93657E+00   -0.25507E+00  8520   0.164E+01    0.177E+01
DAV:  14    -0.651866295366E+03   -0.17672E+01   -0.11998E+00  8490   0.996E+00    0.165E+01
DAV:  15    -0.655602945519E+03   -0.37367E+01   -0.37867E+00  7750   0.319E+01    0.986E+00
DAV:  16    -0.656256907012E+03   -0.65396E+00   -0.39420E+00  8680   0.230E+01    0.632E+00
DAV:  17    -0.657191246017E+03   -0.93434E+00   -0.91836E-01  8660   0.139E+01    0.380E+00
DAV:  18    -0.657371636054E+03   -0.18039E+00   -0.32975E-01  8830   0.811E+00    0.234E+00
DAV:  19    -0.657398423849E+03   -0.26788E-01   -0.10568E-01  8730   0.508E+00    0.133E+00
DAV:  20    -0.657412069517E+03   -0.13646E-01   -0.53875E-02  8730   0.347E+00    0.844E-01
DAV:  21    -0.657425580077E+03   -0.13511E-01   -0.17702E-02  8840   0.184E+00    0.693E-01
DAV:  22    -0.657439842147E+03   -0.14262E-01   -0.86853E-03  8850   0.172E+00    0.590E-01
DAV:  23    -0.657453877531E+03   -0.14035E-01   -0.10083E-02  8640   0.198E+00    0.508E-01
DAV:  24    -0.657469830141E+03   -0.15953E-01   -0.13480E-02  8500   0.239E+00    0.455E-01
DAV:  25    -0.657482665460E+03   -0.12835E-01   -0.16838E-02  8670   0.233E+00    0.359E-01
DAV:  26    -0.657492337640E+03   -0.96722E-02   -0.13347E-02  8610   0.219E+00    0.300E-01
DAV:  27    -0.657498272941E+03   -0.59353E-02   -0.66626E-03  8720   0.123E+00    0.234E-01
DAV:  28    -0.657502227552E+03   -0.39546E-02   -0.23783E-03  7780   0.107E+00    0.205E-01
DAV:  29    -0.657505723292E+03   -0.34957E-02   -0.56315E-03  8450   0.147E+00    0.202E-01
DAV:  30    -0.657508332630E+03   -0.26093E-02   -0.29461E-03  7940   0.798E-01    0.138E-01
DAV:  31    -0.657509929343E+03   -0.15967E-02   -0.28366E-03  7740   0.113E+00    0.122E-01
DAV:  32    -0.657511218332E+03   -0.12890E-02   -0.22514E-03  7120   0.673E-01    0.103E-01
DAV:  33    -0.657511994401E+03   -0.77607E-03   -0.54767E-04  5610   0.310E-01    0.818E-02
DAV:  34    -0.657512581234E+03   -0.58683E-03   -0.87015E-04  5790   0.662E-01    0.800E-02
DAV:  35    -0.657513190020E+03   -0.60879E-03   -0.72095E-04  5210   0.389E-01    0.682E-02
DAV:  36    -0.657513585376E+03   -0.39536E-03   -0.37406E-04  4820   0.395E-01    0.623E-02
DAV:  37    -0.657513983569E+03   -0.39819E-03   -0.39965E-04  4920   0.266E-01    0.532E-02
DAV:  38    -0.657514254438E+03   -0.27087E-03   -0.21649E-04  4500   0.212E-01    0.482E-02
DAV:  39    -0.657514503364E+03   -0.24893E-03   -0.24198E-04  4220   0.305E-01    0.486E-02
DAV:  40    -0.657514726309E+03   -0.22295E-03   -0.31540E-04  4710   0.157E-01    0.437E-02
DAV:  41    -0.657514907302E+03   -0.18099E-03   -0.73031E-05  3660   0.181E-01    0.433E-02
DAV:  42    -0.657514969762E+03   -0.62460E-04   -0.11257E-04  4230   0.657E-02    0.404E-02
DAV:  43    -0.657514987348E+03   -0.17587E-04   -0.19661E-05  3040   0.685E-02
   1 F= -.65751499E+03 E0= -.65751499E+03  d E =-.642268E-44  mag=     2.0000
```

```
 spin component 1
 k-point     2 :       0.0000    0.0000   -0.5000
  band No.  band energies     occupation
    299       2.2328      1.00000
    300       2.2448      1.00000
    301       2.4189      1.00000
    302       2.4426      1.00000
    303       2.4866      1.00000
    304       2.5081      1.00000
    305       3.8787      0.00000
    306       3.8973      0.00000
    307       3.9597      0.00000
    308       3.9690      0.00000
    309       4.1609      0.00000
    310       4.2973      0.00000
 spin component 2
 k-point     3 :      -0.4000   -0.4000    0.0000
  band No.  band energies     occupation
    297       1.9929      1.00000
    298       1.9949      1.00000
    299       2.1303      1.00000
    300       2.1641      1.00000
    301       2.2147      1.00000
    302       2.3025      1.00000
    303       3.1182      0.00000
    304       3.3235      0.00000
    305       3.5084      0.00000
    306       3.6254      0.00000
    307       3.6316      0.00000
    308       3.7005      0.00000
```
The first 8 valence levels, from the gap outwards: 2.5081 2.4866 2.4426 2.4189 2.2448 2.2328 2.1844 2.1711

In the supercell's zone the valence edge lies at (0, 0, −0.5) in spin 1, and the conduction edge at (−0.4, −0.4, 0) in spin 2. The gap at rest is 3.1182 − 2.5081 = 0.6101 eV, the energy is −657.5150 eV, and the root mean square force 0.068 eV/Å.

Vibrations mix levels that are closer than a phonon's energy, which here reaches 84 meV. So each edge is followed as the mean of a group of levels, cut off at the widest spacing that starts within 84 meV of the edge and ends beyond 35 meV. That is the mean of 2 levels within 0.022 eV for the valence edge, at 2.4973 eV, and one level for the conduction edge, at 3.1182 eV. Their separation at rest is 0.6208 eV, and its change is taken as the gap's shift.

#### Main supercell at 0 K

Pattern 1, forward: 62 cycles, energy −655.3073 eV, root mean square force 0.719 eV/Å.

```
 spin component 1
 k-point     2 :       0.0000    0.0000   -0.5000
  band No.  band energies     occupation
    299       1.9622      1.00000
    300       2.2839      1.00000
    301       2.3343      1.00000
    302       2.3743      1.00000
    303       2.5592      1.00000
    304       2.7068      1.00000
    305       3.5739      0.00000
    306       3.7948      0.00000
    307       3.8139      0.00000
    308       4.1528      0.00000
    309       4.2252      0.00000
    310       4.3569      0.00000
 spin component 2
 k-point     3 :      -0.4000   -0.4000    0.0000
  band No.  band energies     occupation
    297       2.0861      1.00000
    298       2.1293      1.00000
    299       2.1832      1.00000
    300       2.2199      1.00000
    301       2.3961      1.00000
    302       2.4620      1.00000
    303       3.1152      0.00000
    304       3.3807      0.00000
    305       3.5887      0.00000
    306       3.6495      0.00000
    307       3.8736      0.00000
    308       3.9399      0.00000
```
The first 8 valence levels, from the gap outwards: 2.7068 2.5592 2.3743 2.3343 2.2839 1.9622 1.9190 1.9000

Pattern 1, reversed: 77 cycles, energy −655.2280 eV, root mean square force 0.711 eV/Å.

```
 spin component 1
 k-point     2 :       0.0000    0.0000   -0.5000
  band No.  band energies     occupation
    299       2.4919      1.00000
    300       2.5070      1.00000
    301       2.5374      1.00000
    302       2.6053      1.00000
    303       2.6511      1.00000
    304       2.7279      1.00000
    305       3.6442      0.00000
    306       4.0171      0.00000
    307       4.0434      0.00000
    308       4.0636      0.00000
    309       4.2002      0.00000
    310       4.2903      0.00000
 spin component 2
 k-point     3 :      -0.4000   -0.4000    0.0000
  band No.  band energies     occupation
    297       1.8304      1.00000
    298       1.8889      1.00000
    299       2.0277      1.00000
    300       2.0998      1.00000
    301       2.3194      1.00000
    302       2.4712      1.00000
    303       3.0032      0.00000
    304       3.2082      0.00000
    305       3.2816      0.00000
    306       3.3566      0.00000
    307       3.7227      0.00000
    308       3.7525      0.00000
```
The first 8 valence levels, from the gap outwards: 2.7279 2.6511 2.6053 2.5374 2.5070 2.4919 2.4663 2.3366

Pattern 2, forward: 83 cycles, energy −655.4828 eV, root mean square force 0.686 eV/Å.

```
 spin component 1
 k-point     2 :       0.0000    0.0000   -0.5000
  band No.  band energies     occupation
    299       2.2609      1.00000
    300       2.3347      1.00000
    301       2.3716      1.00000
    302       2.4226      1.00000
    303       2.4912      1.00000
    304       2.5501      1.00000
    305       3.6354      0.00000
    306       3.8801      0.00000
    307       3.8889      0.00000
    308       4.0087      0.00000
    309       4.0692      0.00000
    310       4.1007      0.00000
 spin component 2
 k-point     3 :      -0.4000   -0.4000    0.0000
  band No.  band energies     occupation
    297       1.9250      1.00000
    298       2.2699      1.00000
    299       2.3184      1.00000
    300       2.5714      1.00000
    301       2.5920      1.00000
    302       2.6757      1.00000
    303       2.9559      0.00000
    304       3.1093      0.00000
    305       3.4240      0.00000
    306       3.8354      0.00000
    307       3.9739      0.00000
    308       4.1064      0.00000
```
The first 8 valence levels, from the gap outwards: 2.5501 2.4912 2.4226 2.3716 2.3347 2.2609 2.2019 2.0312

Pattern 2, reversed: 51 cycles, energy −655.2480 eV, root mean square force 0.735 eV/Å.

```
 spin component 1
 k-point     2 :       0.0000    0.0000   -0.5000
  band No.  band energies     occupation
    299       2.2477      1.00000
    300       2.3940      1.00000
    301       2.4267      1.00000
    302       2.5039      1.00000
    303       2.5390      1.00000
    304       2.5804      1.00000
    305       3.7735      0.00000
    306       3.9582      0.00000
    307       3.9611      0.00000
    308       4.0616      0.00000
    309       4.1889      0.00000
    310       4.2289      0.00000
 spin component 2
 k-point     3 :      -0.4000   -0.4000    0.0000
  band No.  band energies     occupation
    297       1.9803      1.00000
    298       2.0272      1.00000
    299       2.0885      1.00000
    300       2.1060      1.00000
    301       2.2136      1.00000
    302       2.2840      1.00000
    303       3.0000      0.00000
    304       3.1640      0.00000
    305       3.3156      0.00000
    306       3.4983      0.00000
    307       3.7441      0.00000
    308       3.9506      0.00000
```
The first 8 valence levels, from the gap outwards: 2.5804 2.5390 2.5039 2.4267 2.3940 2.2477 2.1888 2.0621

Pattern 3, forward: 59 cycles, energy −655.5380 eV, root mean square force 0.691 eV/Å.

```
 spin component 1
 k-point     2 :       0.0000    0.0000   -0.5000
  band No.  band energies     occupation
    299       2.2057      1.00000
    300       2.4329      1.00000
    301       2.4582      1.00000
    302       2.5016      1.00000
    303       2.5504      1.00000
    304       2.8313      1.00000
    305       3.6209      0.00000
    306       3.9267      0.00000
    307       3.9830      0.00000
    308       3.9917      0.00000
    309       4.0547      0.00000
    310       4.2936      0.00000
 spin component 2
 k-point     3 :      -0.4000   -0.4000    0.0000
  band No.  band energies     occupation
    297       1.9991      1.00000
    298       2.0710      1.00000
    299       2.0931      1.00000
    300       2.1935      1.00000
    301       2.3131      1.00000
    302       2.4292      1.00000
    303       2.9575      0.00000
    304       3.3002      0.00000
    305       3.4445      0.00000
    306       3.5719      0.00000
    307       3.7530      0.00000
    308       3.8070      0.00000
```
The first 8 valence levels, from the gap outwards: 2.8313 2.5504 2.5016 2.4582 2.4329 2.2057 2.1516 1.9804

Pattern 3, reversed: 69 cycles, energy −655.5093 eV, root mean square force 0.712 eV/Å.

```
 spin component 1
 k-point     2 :       0.0000    0.0000   -0.5000
  band No.  band energies     occupation
    299       2.1358      1.00000
    300       2.2117      1.00000
    301       2.3579      1.00000
    302       2.4048      1.00000
    303       2.5262      1.00000
    304       2.7090      1.00000
    305       3.7450      0.00000
    306       3.7996      0.00000
    307       3.9128      0.00000
    308       4.1326      0.00000
    309       4.1969      0.00000
    310       4.2324      0.00000
 spin component 2
 k-point     3 :      -0.4000   -0.4000    0.0000
  band No.  band energies     occupation
    297       2.0267      1.00000
    298       2.0516      1.00000
    299       2.1456      1.00000
    300       2.2820      1.00000
    301       2.3561      1.00000
    302       2.4114      1.00000
    303       3.0672      0.00000
    304       3.2018      0.00000
    305       3.4829      0.00000
    306       3.5473      0.00000
    307       3.8630      0.00000
    308       3.8782      0.00000
```
The first 8 valence levels, from the gap outwards: 2.7090 2.5262 2.4048 2.3579 2.2117 2.1358 2.0563 1.9860

| Pattern | Separation, forward (eV) | Reversed (eV) | Their mean (eV) | Less that at rest (meV) | Valence edge's shift (meV) | Conduction edge's shift (meV) |
| --- | --- | --- | --- | --- | --- | --- |
| 1 | 0.4822 | 0.3137 | 0.3980 | −222.9 | +163.9 | −59.0 |
| 2 | 0.4353 | 0.4403 | 0.4378 | −183.1 | +42.8 | −140.2 |
| 3 | 0.2666 | 0.4496 | 0.3581 | −262.7 | +156.9 | −105.8 |

The mean shift of the gap is −222.9 meV, with a standard error of 23.0 meV over the 3 patterns.

#### Main supercell at 300 K

Pattern 1, forward: 90 cycles, energy −653.8061 eV, root mean square force 0.845 eV/Å.

```
 spin component 1
 k-point     2 :       0.0000    0.0000   -0.5000
  band No.  band energies     occupation
    299       1.8906      1.00000
    300       2.1984      1.00000
    301       2.2552      1.00000
    302       2.3102      1.00000
    303       2.5778      1.00000
    304       2.7687      1.00000
    305       3.4417      0.00000
    306       3.6807      0.00000
    307       3.7950      0.00000
    308       4.1339      0.00000
    309       4.2351      0.00000
    310       4.3863      0.00000
 spin component 2
 k-point     3 :      -0.4000   -0.4000    0.0000
  band No.  band energies     occupation
    297       2.1111      1.00000
    298       2.1555      1.00000
    299       2.1741      1.00000
    300       2.2692      1.00000
    301       2.3475      1.00000
    302       2.4810      1.00000
    303       3.1043      0.00000
    304       3.4221      0.00000
    305       3.5115      0.00000
    306       3.7046      0.00000
    307       3.9200      0.00000
    308       3.9456      0.00000
```
The first 8 valence levels, from the gap outwards: 2.7687 2.5778 2.3102 2.2552 2.1984 1.8906 1.8689 1.8270

Pattern 1, reversed: 89 cycles, energy −653.4646 eV, root mean square force 0.817 eV/Å.

```
 spin component 1
 k-point     2 :       0.0000    0.0000   -0.5000
  band No.  band energies     occupation
    299       2.5041      1.00000
    300       2.5522      1.00000
    301       2.5823      1.00000
    302       2.6407      1.00000
    303       2.7028      1.00000
    304       2.8143      1.00000
    305       3.4730      0.00000
    306       3.8700      0.00000
    307       4.0071      0.00000
    308       4.0659      0.00000
    309       4.1683      0.00000
    310       4.2662      0.00000
 spin component 2
 k-point     3 :      -0.4000   -0.4000    0.0000
  band No.  band energies     occupation
    297       1.8666      1.00000
    298       1.9124      1.00000
    299       2.0353      1.00000
    300       2.1934      1.00000
    301       2.3908      1.00000
    302       2.5137      1.00000
    303       2.8517      0.00000
    304       3.2014      0.00000
    305       3.2865      0.00000
    306       3.3128      0.00000
    307       3.7873      0.00000
    308       3.8450      0.00000
```
The first 8 valence levels, from the gap outwards: 2.8143 2.7028 2.6407 2.5823 2.5522 2.5041 2.4764 2.4206

Pattern 2, forward: 82 cycles, energy −653.8053 eV, root mean square force 0.827 eV/Å.

```
 spin component 1
 k-point     2 :       0.0000    0.0000   -0.5000
  band No.  band energies     occupation
    299       2.2360      1.00000
    300       2.2842      1.00000
    301       2.3277      1.00000
    302       2.3987      1.00000
    303       2.4527      1.00000
    304       2.4893      1.00000
    305       3.6199      0.00000
    306       3.8100      0.00000
    307       3.8372      0.00000
    308       3.9183      0.00000
    309       4.0382      0.00000
    310       4.0939      0.00000
 spin component 2
 k-point     3 :      -0.4000   -0.4000    0.0000
  band No.  band energies     occupation
    297       2.0207      1.00000
    298       2.2771      1.00000
    299       2.3855      1.00000
    300       2.5837      1.00000
    301       2.6854      1.00000
    302       2.7544      1.00000
    303       2.8821      0.00002
    304       3.1152      0.00000
    305       3.3416      0.00000
    306       3.9420      0.00000
    307       3.9751      0.00000
    308       4.2059      0.00000
```
The first 8 valence levels, from the gap outwards: 2.4893 2.4527 2.3987 2.3277 2.2842 2.2360 2.1823 2.0346

Pattern 2, reversed: 69 cycles, energy −653.6246 eV, root mean square force 0.856 eV/Å.

```
 spin component 1
 k-point     2 :       0.0000    0.0000   -0.5000
  band No.  band energies     occupation
    299       2.2697      1.00000
    300       2.3336      1.00000
    301       2.4069      1.00000
    302       2.4816      1.00000
    303       2.5520      1.00000
    304       2.5724      1.00000
    305       3.7493      0.00000
    306       3.9270      0.00000
    307       3.9492      0.00000
    308       4.0154      0.00000
    309       4.1095      0.00000
    310       4.2104      0.00000
 spin component 2
 k-point     3 :      -0.4000   -0.4000    0.0000
  band No.  band energies     occupation
    297       1.9919      1.00000
    298       2.0256      1.00000
    299       2.1231      1.00000
    300       2.1919      1.00000
    301       2.2421      1.00000
    302       2.2843      1.00000
    303       2.9195      0.00000
    304       3.0514      0.00000
    305       3.3254      0.00000
    306       3.5582      0.00000
    307       3.7429      0.00000
    308       3.9309      0.00000
```
The first 8 valence levels, from the gap outwards: 2.5724 2.5520 2.4816 2.4069 2.3336 2.2697 2.1891 2.0898

Pattern 3, forward: 75 cycles, energy −654.1850 eV, root mean square force 0.790 eV/Å.

```
 spin component 1
 k-point     2 :       0.0000    0.0000   -0.5000
  band No.  band energies     occupation
    299       2.1330      1.00000
    300       2.4125      1.00000
    301       2.4457      1.00000
    302       2.4857      1.00000
    303       2.5100      1.00000
    304       2.7875      1.00000
    305       3.5580      0.00000
    306       3.8365      0.00000
    307       3.9018      0.00000
    308       3.9747      0.00000
    309       4.0530      0.00000
    310       4.3514      0.00000
 spin component 2
 k-point     3 :      -0.4000   -0.4000    0.0000
  band No.  band energies     occupation
    297       2.0493      1.00000
    298       2.0961      1.00000
    299       2.1635      1.00000
    300       2.1725      1.00000
    301       2.3414      1.00000
    302       2.4341      1.00000
    303       2.8468      0.00000
    304       3.3549      0.00000
    305       3.4247      0.00000
    306       3.5829      0.00000
    307       3.7431      0.00000
    308       3.8716      0.00000
```
The first 8 valence levels, from the gap outwards: 2.7875 2.5100 2.4857 2.4457 2.4125 2.1330 2.0880 1.9321

Pattern 3, reversed: 64 cycles, energy −654.0888 eV, root mean square force 0.825 eV/Å.

```
 spin component 1
 k-point     2 :       0.0000    0.0000   -0.5000
  band No.  band energies     occupation
    299       2.0656      1.00000
    300       2.1534      1.00000
    301       2.2450      1.00000
    302       2.3303      1.00000
    303       2.5538      1.00000
    304       2.7296      1.00000
    305       3.6292      0.00000
    306       3.6981      0.00000
    307       3.8804      0.00000
    308       4.0771      0.00000
    309       4.0892      0.00000
    310       4.2681      0.00000
 spin component 2
 k-point     3 :      -0.4000   -0.4000    0.0000
  band No.  band energies     occupation
    297       2.0225      1.00000
    298       2.0318      1.00000
    299       2.1288      1.00000
    300       2.2633      1.00000
    301       2.3878      1.00000
    302       2.4740      1.00000
    303       2.9936      0.00000
    304       3.0790      0.00000
    305       3.4427      0.00000
    306       3.4650      0.00000
    307       3.8671      0.00000
    308       3.9719      0.00000
```
The first 8 valence levels, from the gap outwards: 2.7296 2.5538 2.3303 2.2450 2.1534 2.0656 2.0000 1.9217

| Pattern | Separation, forward (eV) | Reversed (eV) | Their mean (eV) | Less that at rest (meV) | Valence edge's shift (meV) | Conduction edge's shift (meV) |
| --- | --- | --- | --- | --- | --- | --- |
| 1 | 0.4310 | 0.0932 | 0.2621 | −358.7 | +218.5 | −140.2 |
| 2 | 0.4111 | 0.3573 | 0.3842 | −236.6 | +19.2 | −217.4 |
| 3 | 0.1981 | 0.3519 | 0.2750 | −345.9 | +147.9 | −198.0 |

The mean shift of the gap is −313.8 meV, with a standard error of 38.7 meV over the 3 patterns.

#### Main supercell at 600 K

Pattern 1, forward: 76 cycles, energy −650.8373 eV, root mean square force 1.107 eV/Å.

```
 spin component 1
 k-point     2 :       0.0000    0.0000   -0.5000
  band No.  band energies     occupation
    299       1.7666      1.00000
    300       2.0859      1.00000
    301       2.1543      1.00000
    302       2.1956      1.00000
    303       2.5970      1.00000
    304       2.8638      1.00000
    305       3.2773      0.00000
    306       3.5253      0.00000
    307       3.7221      0.00000
    308       4.1315      0.00000
    309       4.2681      0.00000
    310       4.3900      0.00000
 spin component 2
 k-point     3 :      -0.4000   -0.4000    0.0000
  band No.  band energies     occupation
    297       2.1252      1.00000
    298       2.2312      1.00000
    299       2.3419      1.00000
    300       2.3552      1.00000
    301       2.3790      1.00000
    302       2.5041      1.00000
    303       3.0943      0.00000
    304       3.4207      0.00000
    305       3.4815      0.00000
    306       3.8158      0.00000
    307       3.9686      0.00000
    308       4.0176      0.00000
```
The first 8 valence levels, from the gap outwards: 2.8638 2.5970 2.1956 2.1543 2.0859 1.7666 1.7518 1.7241

Pattern 1, reversed: 51 cycles, energy −650.7748 eV, root mean square force 1.059 eV/Å.

```
 spin component 1
 k-point     2 :       0.0000    0.0000   -0.5000
  band No.  band energies     occupation
    299       2.5409      1.00000
    300       2.6411      1.00000
    301       2.6976      1.00000
    302       2.7436      1.00000
    303       2.8351      1.00000
    304       2.8930      1.00000
    305       3.3925      0.00000
    306       3.7796      0.00000
    307       3.9619      0.00000
    308       4.0532      0.00000
    309       4.1335      0.00000
    310       4.2354      0.00000
 spin component 2
 k-point     3 :      -0.4000   -0.4000    0.0000
  band No.  band energies     occupation
    297       1.8438      1.00000
    298       1.8890      1.00000
    299       1.9867      1.00000
    300       2.2555      1.00000
    301       2.3818      1.00000
    302       2.5962      1.00000
    303       2.7253      0.00000
    304       3.0710      0.00000
    305       3.1691      0.00000
    306       3.2880      0.00000
    307       3.7613      0.00000
    308       3.9162      0.00000
```
The first 8 valence levels, from the gap outwards: 2.8930 2.8351 2.7436 2.6976 2.6411 2.5409 2.4920 2.4156

Pattern 2, forward: 12 cycles, energy −650.9678 eV, root mean square force 1.069 eV/Å.

```
 spin component 1
 k-point     2 :       0.0000    0.0000   -0.5000
  band No.  band energies     occupation
    299       2.2020      1.00000
    300       2.2299      1.00000
    301       2.2546      1.00000
    302       2.3204      1.00000
    303       2.4394      1.00000
    304       2.4796      1.00000
    305       3.5104      0.00000
    306       3.7409      0.00000
    307       3.8423      0.00000
    308       4.0139      0.00000
    309       4.0255      0.00000
    310       4.0555      0.00000
 spin component 2
 k-point     3 :      -0.4000   -0.4000    0.0000
  band No.  band energies     occupation
    297       2.1564      1.00000
    298       2.3193      1.00000
    299       2.5352      1.00000
    300       2.6597      1.00000
    301       2.7193      1.00000
    302       2.7924      0.97452
    303       2.8364      0.12391
    304       3.0697      0.00000
    305       3.3436      0.00000
    306       3.9898      0.00000
    307       4.1556      0.00000
    308       4.2133      0.00000
```
The first 8 valence levels, from the gap outwards: 2.4796 2.4394 2.3204 2.2546 2.2299 2.2020 2.1853 1.9412

Pattern 2, reversed: 64 cycles, energy −650.4805 eV, root mean square force 1.107 eV/Å.

```
 spin component 1
 k-point     2 :       0.0000    0.0000   -0.5000
  band No.  band energies     occupation
    299       2.2282      1.00000
    300       2.3055      1.00000
    301       2.4295      1.00000
    302       2.4430      1.00000
    303       2.5422      1.00000
    304       2.5873      1.00000
    305       3.6876      0.00000
    306       3.8651      0.00000
    307       3.9137      0.00000
    308       3.9614      0.00000
    309       4.0615      0.00000
    310       4.2410      0.00000
 spin component 2
 k-point     3 :      -0.4000   -0.4000    0.0000
  band No.  band energies     occupation
    297       1.9983      1.00000
    298       2.0410      1.00000
    299       2.1399      1.00000
    300       2.1817      1.00000
    301       2.2619      1.00000
    302       2.3392      1.00000
    303       2.8077      0.00000
    304       2.9528      0.00000
    305       3.2807      0.00000
    306       3.6296      0.00000
    307       3.7650      0.00000
    308       3.9675      0.00000
```
The first 8 valence levels, from the gap outwards: 2.5873 2.5422 2.4430 2.4295 2.3055 2.2282 2.2116 2.1416

Pattern 3, forward: 81 cycles, energy −651.6779 eV, root mean square force 0.985 eV/Å.

```
 spin component 1
 k-point     2 :       0.0000    0.0000   -0.5000
  band No.  band energies     occupation
    299       2.0568      1.00000
    300       2.3620      1.00000
    301       2.4003      1.00000
    302       2.5033      1.00000
    303       2.5454      1.00000
    304       2.7922      1.00000
    305       3.4360      0.00000
    306       3.7045      0.00000
    307       3.8337      0.00000
    308       4.0422      0.00000
    309       4.0756      0.00000
    310       4.3234      0.00000
 spin component 2
 k-point     3 :      -0.4000   -0.4000    0.0000
  band No.  band energies     occupation
    297       2.0712      1.00000
    298       2.1116      1.00000
    299       2.1793      1.00000
    300       2.2258      1.00000
    301       2.3311      1.00000
    302       2.4361      1.00000
    303       2.7342      0.00000
    304       3.3289      0.00000
    305       3.4471      0.00000
    306       3.5577      0.00000
    307       3.7424      0.00000
    308       3.8900      0.00000
```
The first 8 valence levels, from the gap outwards: 2.7922 2.5454 2.5033 2.4003 2.3620 2.0568 1.9835 1.8789

Pattern 3, reversed: 96 cycles, energy −651.5049 eV, root mean square force 1.062 eV/Å.

```
 spin component 1
 k-point     2 :       0.0000    0.0000   -0.5000
  band No.  band energies     occupation
    299       1.9683      1.00000
    300       2.0219      1.00000
    301       2.1509      1.00000
    302       2.2293      1.00000
    303       2.6384      1.00000
    304       2.8123      1.00000
    305       3.5059      0.00000
    306       3.5566      0.00000
    307       3.8377      0.00000
    308       3.9626      0.00000
    309       4.0484      0.00000
    310       4.3237      0.00000
 spin component 2
 k-point     3 :      -0.4000   -0.4000    0.0000
  band No.  band energies     occupation
    297       1.9965      1.00000
    298       2.0233      1.00000
    299       2.1169      1.00000
    300       2.2941      1.00000
    301       2.4241      1.00000
    302       2.5948      1.00000
    303       2.8336      0.00000
    304       3.0029      0.00000
    305       3.3937      0.00000
    306       3.4328      0.00000
    307       3.9167      0.00000
    308       4.0652      0.00000
```
The first 8 valence levels, from the gap outwards: 2.8123 2.6384 2.2293 2.1509 2.0219 1.9683 1.9186 1.7646

| Pattern | Separation, forward (eV) | Reversed (eV) | Their mean (eV) | Less that at rest (meV) | Valence edge's shift (meV) | Conduction edge's shift (meV) |
| --- | --- | --- | --- | --- | --- | --- |
| 1 | 0.3639 | −0.1387 | 0.1126 | −508.3 | +299.9 | −208.4 |
| 2 | 0.3769 | 0.2429 | 0.3099 | −310.9 | +14.8 | −296.1 |
| 3 | 0.0654 | 0.1083 | 0.0868 | −534.0 | +199.7 | −334.3 |

The mean shift of the gap is −451.1 meV, with a standard error of 70.5 meV over the 3 patterns.

### The small supercell, of 34 atoms

At rest its 303 electrons fill 152 and 151 bands in the two spins. VASP's settings, its cycles and its levels round the gap were:

```
ENCUT = 500
EDIFF = 1.0199999999999999e-05
NBANDS = 183
ISMEAR = 0
SIGMA = 0.02
ISPIN = 2
NUPDOWN = 1
LDAU = True
LDAUL = -1 2 2
LDAUU = 0.0 2.5 1.3
METAGGA = R2SCAN
LUSE_VDW = True
BPARAM = 11.95
CPARAM = 0.0093
ISYM = -1
```

```
       N       E                     dE             d eps       ncg     rms          rms(c)
DAV:   1     0.660584548517E+04    0.66058E+04   -0.15321E+05  3600   0.255E+03
DAV:   2     0.103019123433E+04   -0.55757E+04   -0.51583E+04  3256   0.113E+03
DAV:   3    -0.309392870127E+03   -0.13396E+04   -0.12609E+04  4344   0.583E+02
DAV:   4    -0.474607042577E+03   -0.16521E+03   -0.15724E+03  4408   0.236E+02
DAV:   5    -0.493482472552E+03   -0.18875E+02   -0.17058E+02  4152   0.588E+01
DAV:   6    -0.497761057140E+03   -0.42786E+01   -0.38220E+01  4408   0.311E+01    0.569E+01
DAV:   7    -0.359760317698E+03    0.13800E+03   -0.13517E+02  3928   0.153E+02    0.754E+01
DAV:   8    -0.326025710641E+03    0.33735E+02   -0.44805E+01  3920   0.192E+02    0.262E+01
DAV:   9    -0.326383514135E+03   -0.35780E+00   -0.32206E+01  4152   0.543E+01    0.309E+01
DAV:  10    -0.324381982785E+03    0.20015E+01   -0.14890E+01  4296   0.362E+01    0.246E+01
DAV:  11    -0.324588934433E+03   -0.20695E+00   -0.35208E+00  4208   0.340E+01    0.184E+01
DAV:  12    -0.325177328117E+03   -0.58839E+00   -0.27308E+00  4096   0.224E+01    0.133E+01
DAV:  13    -0.325808680038E+03   -0.63135E+00   -0.28963E-01  4232   0.738E+00    0.121E+01
DAV:  14    -0.327751701246E+03   -0.19430E+01   -0.11802E+00  4008   0.301E+01    0.856E+00
DAV:  15    -0.328440768876E+03   -0.68907E+00   -0.19322E+00  4280   0.296E+01    0.648E+00
DAV:  16    -0.328629465410E+03   -0.18870E+00   -0.70094E-01  3968   0.227E+01    0.418E+00
DAV:  17    -0.328642721845E+03   -0.13256E-01   -0.36511E-01  4248   0.179E+01    0.269E+00
DAV:  18    -0.328653242569E+03   -0.10521E-01   -0.19175E-01  4288   0.130E+01    0.147E+00
DAV:  19    -0.328653998158E+03   -0.75559E-03   -0.84905E-02  4352   0.741E+00    0.980E-01
DAV:  20    -0.328659590230E+03   -0.55921E-02   -0.25590E-02  4384   0.358E+00    0.725E-01
DAV:  21    -0.328666706836E+03   -0.71166E-02   -0.12691E-02  4304   0.275E+00    0.585E-01
DAV:  22    -0.328671158287E+03   -0.44515E-02   -0.59911E-03  4312   0.148E+00    0.487E-01
DAV:  23    -0.328674629891E+03   -0.34716E-02   -0.22745E-03  4384   0.127E+00    0.413E-01
DAV:  24    -0.328680891427E+03   -0.62615E-02   -0.42824E-03  4176   0.218E+00    0.342E-01
DAV:  25    -0.328688223066E+03   -0.73316E-02   -0.75732E-03  4304   0.237E+00    0.299E-01
DAV:  26    -0.328694953723E+03   -0.67307E-02   -0.60189E-03  4200   0.213E+00    0.249E-01
DAV:  27    -0.328700103969E+03   -0.51502E-02   -0.58432E-03  4248   0.197E+00    0.223E-01
DAV:  28    -0.328703679629E+03   -0.35757E-02   -0.34531E-03  4080   0.164E+00    0.173E-01
DAV:  29    -0.328706488618E+03   -0.28090E-02   -0.56305E-03  4112   0.220E+00    0.172E-01
DAV:  30    -0.328708266550E+03   -0.17779E-02   -0.23744E-03  4112   0.583E-01    0.131E-01
DAV:  31    -0.328709288682E+03   -0.10221E-02   -0.61928E-04  3168   0.727E-01    0.105E-01
DAV:  32    -0.328710155109E+03   -0.86643E-03   -0.11465E-03  3304   0.861E-01    0.936E-02
DAV:  33    -0.328710841393E+03   -0.68628E-03   -0.14007E-03  3360   0.110E+00    0.828E-02
DAV:  34    -0.328711538396E+03   -0.69700E-03   -0.14467E-03  3328   0.682E-01    0.623E-02
DAV:  35    -0.328711869037E+03   -0.33064E-03   -0.34533E-04  2704   0.414E-01    0.500E-02
DAV:  36    -0.328712016321E+03   -0.14728E-03   -0.93113E-05  2336   0.259E-01    0.405E-02
DAV:  37    -0.328712145992E+03   -0.12967E-03   -0.10639E-04  2008   0.317E-01    0.377E-02
DAV:  38    -0.328712288225E+03   -0.14223E-03   -0.16781E-04  2280   0.314E-01    0.364E-02
DAV:  39    -0.328712434518E+03   -0.14629E-03   -0.22444E-04  2280   0.276E-01    0.350E-02
DAV:  40    -0.328712504138E+03   -0.69620E-04   -0.74522E-05  2256   0.107E-01    0.312E-02
DAV:  41    -0.328712600688E+03   -0.96550E-04   -0.57468E-05  1824   0.190E-01    0.307E-02
DAV:  42    -0.328712670130E+03   -0.69442E-04   -0.63609E-05  1968   0.127E-01    0.303E-02
DAV:  43    -0.328712542271E+03    0.12786E-03   -0.51034E-05  1840   0.231E-01    0.319E-02
DAV:  44    -0.328712454104E+03    0.88166E-04   -0.41626E-05  1784   0.157E-01    0.331E-02
DAV:  45    -0.328712510849E+03   -0.56745E-04   -0.81778E-06  1360   0.920E-02    0.320E-02
DAV:  46    -0.328712737037E+03   -0.22619E-03   -0.26469E-04  2096   0.464E-01    0.375E-02
DAV:  47    -0.328712976057E+03   -0.23902E-03   -0.38491E-04  2440   0.493E-01    0.399E-02
DAV:  48    -0.328713221095E+03   -0.24504E-03   -0.33768E-04  2352   0.470E-01    0.376E-02
DAV:  49    -0.328713333336E+03   -0.11224E-03   -0.24682E-04  2624   0.890E-02    0.288E-02
DAV:  50    -0.328713418403E+03   -0.85067E-04   -0.55260E-05  1896   0.215E-01    0.308E-02
DAV:  51    -0.328713621876E+03   -0.20347E-03   -0.33849E-04  2360   0.508E-01    0.385E-02
DAV:  52    -0.328713705222E+03   -0.83347E-04   -0.97198E-05  2272   0.983E-02    0.326E-02
DAV:  53    -0.328713691778E+03    0.13444E-04   -0.12612E-05  1392   0.695E-02    0.312E-02
DAV:  54    -0.328713688698E+03    0.30803E-05   -0.32769E-05  1696   0.383E-02
   1 F= -.32871369E+03 E0= -.32871369E+03  d E =-.299411E-52  mag=     1.0000
```

```
 spin component 1
 k-point     2 :       0.0000    0.0000   -0.5000
  band No.  band energies     occupation
    147       1.6537      1.00000
    148       1.7184      1.00000
    149       2.2342      1.00000
    150       2.2458      1.00000
    151       2.4502      1.00000
    152       2.5072      1.00000
    153       3.9613      0.00000
    154       3.9643      0.00000
    155       4.1636      0.00000
    156       4.6140      0.00000
    157       4.6567      0.00000
    158       5.0391      0.00000
 spin component 2
 k-point     3 :       0.4000    0.0000    0.0000
  band No.  band energies     occupation
    146       1.5898      1.00000
    147       1.6739      1.00000
    148       1.7958      1.00000
    149       1.9937      1.00000
    150       2.1363      1.00000
    151       2.3151      1.00000
    152       3.1195      0.00000
    153       3.6351      0.00000
    154       3.7037      0.00000
    155       4.7954      0.00000
    156       4.8075      0.00000
    157       5.3584      0.00000
```

In the supercell's zone the valence edge lies at (0, 0, −0.5) in spin 1, and the conduction edge at (0.4, 0, 0) in spin 2. The gap at rest is 3.1195 − 2.5072 = 0.6123 eV, the energy is −328.7137 eV, and the root mean square force 0.067 eV/Å.

Vibrations mix levels that are closer than a phonon's energy, which here reaches 84 meV. So each edge is followed as the mean of a group of levels, cut off at the widest spacing that starts within 84 meV of the edge and ends beyond 35 meV. That is the mean of 2 levels within 0.057 eV for the valence edge, at 2.4787 eV, and one level for the conduction edge, at 3.1195 eV. Their separation at rest is 0.6408 eV, and its change is taken as the gap's shift.

#### Small supercell at 300 K

Pattern 1, forward: 55 cycles, energy −327.0331 eV, root mean square force 0.857 eV/Å.

```
 spin component 1
 k-point     2 :       0.0000    0.0000   -0.5000
  band No.  band energies     occupation
    147       1.2999      1.00000
    148       1.3555      1.00000
    149       1.9073      1.00000
    150       2.3137      1.00000
    151       2.5634      1.00000
    152       2.8913      1.00000
    153       3.7562      0.00000
    154       4.2056      0.00000
    155       4.2595      0.00000
    156       4.4794      0.00000
    157       4.7140      0.00000
    158       4.8729      0.00000
 spin component 2
 k-point     3 :       0.4000    0.0000    0.0000
  band No.  band energies     occupation
    146       1.7559      1.00000
    147       1.8254      1.00000
    148       1.9661      1.00000
    149       2.1063      1.00000
    150       2.1649      1.00000
    151       2.2813      1.00000
    152       3.1963      0.00000
    153       3.5395      0.00000
    154       3.7634      0.00000
    155       4.6346      0.00000
    156       5.0766      0.00000
    157       5.1636      0.00000
```

Pattern 1, reversed: 52 cycles, energy −326.9819 eV, root mean square force 0.867 eV/Å.

```
 spin component 1
 k-point     2 :       0.0000    0.0000   -0.5000
  band No.  band energies     occupation
    147       1.7849      1.00000
    148       1.9018      1.00000
    149       2.0138      1.00000
    150       2.2491      1.00000
    151       2.4900      1.00000
    152       2.6220      1.00000
    153       3.6884      0.00000
    154       3.9080      0.00000
    155       4.1334      0.00000
    156       4.5736      0.00000
    157       4.7018      0.00000
    158       4.7463      0.00000
 spin component 2
 k-point     3 :       0.4000    0.0000    0.0000
  band No.  band energies     occupation
    146       1.5910      1.00000
    147       1.7607      1.00000
    148       1.8471      1.00000
    149       2.0114      1.00000
    150       2.2878      1.00000
    151       2.4137      1.00000
    152       2.8810      0.00000
    153       3.6451      0.00000
    154       3.7348      0.00000
    155       4.5244      0.00000
    156       4.8391      0.00000
    157       4.9475      0.00000
```

Pattern 2, forward: 54 cycles, energy −326.9245 eV, root mean square force 0.894 eV/Å.

```
 spin component 1
 k-point     2 :       0.0000    0.0000   -0.5000
  band No.  band energies     occupation
    147       1.5176      1.00000
    148       1.5673      1.00000
    149       2.2532      1.00000
    150       2.4764      1.00000
    151       2.5688      1.00000
    152       2.8643      1.00000
    153       3.9344      0.00000
    154       4.1549      0.00000
    155       4.3486      0.00000
    156       4.6519      0.00000
    157       4.7557      0.00000
    158       4.9461      0.00000
 spin component 2
 k-point     3 :       0.4000    0.0000    0.0000
  band No.  band energies     occupation
    146       1.4521      1.00000
    147       1.6603      1.00000
    148       2.0459      1.00000
    149       2.0911      1.00000
    150       2.4033      1.00000
    151       2.5113      1.00000
    152       2.8750      0.00000
    153       3.7561      0.00000
    154       3.7795      0.00000
    155       4.8931      0.00000
    156       5.1806      0.00000
    157       5.1910      0.00000
```

Pattern 2, reversed: 85 cycles, energy −326.7735 eV, root mean square force 0.820 eV/Å.

```
 spin component 1
 k-point     2 :       0.0000    0.0000   -0.5000
  band No.  band energies     occupation
    147       1.6320      1.00000
    148       1.8521      1.00000
    149       1.9885      1.00000
    150       2.0714      1.00000
    151       2.1789      1.00000
    152       2.2969      1.00000
    153       3.4832      0.00000
    154       3.7573      0.00000
    155       3.9135      0.00000
    156       4.4749      0.00000
    157       4.6805      0.00000
    158       4.7567      0.00000
 spin component 2
 k-point     3 :       0.4000    0.0000    0.0000
  band No.  band energies     occupation
    146       1.6313      1.00000
    147       1.7468      1.00000
    148       1.8428      1.00000
    149       1.9529      1.00000
    150       2.0572      1.00000
    151       2.0916      1.00000
    152       2.8171      0.00000
    153       3.4679      0.00000
    154       3.8422      0.00000
    155       4.3918      0.00000
    156       4.6728      0.00000
    157       5.0451      0.00000
```

| Pattern | Separation, forward (eV) | Reversed (eV) | Their mean (eV) | Less that at rest (meV) | Valence edge's shift (meV) | Conduction edge's shift (meV) |
| --- | --- | --- | --- | --- | --- | --- |
| 1 | 0.4689 | 0.3250 | 0.3970 | −243.8 | +163.0 | −80.9 |
| 2 | 0.1585 | 0.5792 | 0.3688 | −272.0 | −1.5 | −273.4 |

The mean shift of the gap is −257.9 meV, with a standard error of 14.1 meV over the 2 patterns.

### Wider groups of levels

Displacements also make the edge's levels repel those a little further out. That narrows the gap in the real crystal too, but a supercell holds only a few of those levels, and one that happens to lie close can push far too hard. In a flat band the outermost level is also just that of the site which the displacements favour most. The mean of a wider group, cut off at the widest spacing between 0.15 and 0.35 eV from the edge, has none of these effects among its own levels, real or not, though it keeps those with deeper ones, and may take in other bands that move differently. Its difference from the edge's own shift is counted as an error. In the main supercell the wide groups have 8 and 1 of the valence and conduction levels, whose means lie 0.7820 eV apart at rest. In the small supercell the wide groups have 4 and 1 of the valence and conduction levels, whose means lie 0.7601 eV apart at rest.

| Supercell | T (K) | Pattern | Separation, forward (eV) | Reversed (eV) | Their mean less that at rest (meV) |
| --- | --- | --- | --- | --- | --- |
| Main | 0 | 1 | 0.8602 | 0.4628 | −120.5 |
| Main | 0 | 2 | 0.6229 | 0.6322 | −154.5 |
| Main | 0 | 3 | 0.5685 | 0.7687 | −113.4 |
| Main | 300 | 1 | 0.8922 | 0.2650 | −203.4 |
| Main | 300 | 2 | 0.5814 | 0.5576 | −212.5 |
| Main | 300 | 3 | 0.4975 | 0.7437 | −161.5 |
| Main | 600 | 1 | 0.9519 | 0.0679 | −272.1 |
| Main | 600 | 2 | 0.5798 | 0.4466 | −268.8 |
| Main | 600 | 3 | 0.4189 | 0.6456 | −249.8 |
| Small | 300 | 1 | 0.7774 | 0.5373 | −102.8 |
| Small | 300 | 2 | 0.3343 | 0.6832 | −251.4 |

### The amplitudes against DFT's forces

The displaced supercells also test the amplitudes. DFT's forces F do the work W = −F·u against the displacements u, which for harmonic motion is twice the energy E above rest. So 2E − W/2 is the quadratic part of DFT's energy, which should equal the potential's harmonic energy, and W/2 − E is the quartic part.

| T (K) | Pattern | Potential's harmonic energy (eV) | E, mean of the pair (eV) | W, mean of the pair (eV) | Quadratic part (eV) | Quartic part (eV) |
| --- | --- | --- | --- | --- | --- | --- |
| 0 | 1 | 1.766 | 2.247 | 4.313 | 2.338 | −0.091 |
| 0 | 2 | 1.766 | 2.150 | 4.337 | 2.131 | 0.019 |
| 0 | 3 | 1.766 | 1.991 | 3.870 | 2.048 | −0.056 |
| 300 | 1 | 3.080 | 3.880 | 7.563 | 3.978 | −0.098 |
| 300 | 2 | 3.080 | 3.800 | 7.710 | 3.745 | 0.055 |
| 300 | 3 | 3.080 | 3.378 | 6.825 | 3.344 | 0.035 |
| 600 | 1 | 5.450 | 6.709 | 13.750 | 6.543 | 0.166 |
| 600 | 2 | 5.450 | 6.791 | 13.952 | 6.606 | 0.185 |
| 600 | 3 | 5.450 | 5.924 | 12.174 | 5.760 | 0.163 |

The mean work over twice the potential's mean harmonic energy is r = 1.182 at 0 K, r = 1.196 at 300 K and r = 1.219 at 600 K. A ratio above 1, from either part, means that DFT's own amplitudes would be smaller. Their squares, and with them the shift, go as 1/√r at 0 K and nearer to 1/r when warm.

### Polar waves longer than the supercell

A periodic supercell holds no wave longer than itself, and so misses the long-range field of those longitudinal optical phonons, which binds a free electron and a free hole. That part is added by Fröhlich's model, to lowest order, over a sphere of wave vectors with the volume of the supercell's zone. Its radius is q = (6π²/872)^(1/3) = 0.4080 Å⁻¹. A phonon of energy ħω and strength s moves an edge of mass m into the gap by s (e²k/π) [(n + 1) arctan(q/k) + (n/2) ln|(q − k)/(q + k)|], where k = √(2mω/ħ), n is its Bose occupation and e² = 14.400 eV Å. The second term, for absorption, works against the first, so this part need not grow on warming. Its singularity at q = k is rounded off over a tenth of k.

The phonons and strengths are the poles of the inverse of the direction-averaged permittivity, from this structure's Born charges, modes at Γ and electronic permittivity, ε∞ = 2.570. Those three are taken from the calculation of the permittivity and Born charges, by perturbation theory and finite displacements. The strengths add up to 0.2197, which is 1/ε∞ less the inverse of the static permittivity. The bands' curvatures are second differences of VASP's r²SCAN levels in the relaxed structure, at each edge and 0.05 Å⁻¹ to either side of it:

| Inverse mass (1/mₑ) | Along x | Along y | Along z |
| --- | --- | --- | --- |
| Holes | 0.273 | 0.031 | 0.252 |
| Electrons | 0.042 | 0.367 | 0.021 |

The masses are the inverses of these, and are capped at 50 electron masses. An inverse mass under 0.1 means that the level moves by under 1 meV over that step, or the wrong way, so it shows little more than that the band is flat there. The formula is averaged over 400 directions d, along each of which the inverse mass is the sum of d²/m over x, y and z. Those masses are from a run without a U that started from parallel spins, and the permittivity has its own calculation's spin order and U, so they need not be of the supercell's electronic state.

| Phonon (meV) | Strength s | Hole at 0 K (meV) | Electron at 0 K (meV) | Hole at 300 K (meV) | Electron at 300 K (meV) | Hole at 600 K (meV) | Electron at 600 K (meV) |
| --- | --- | --- | --- | --- | --- | --- | --- |
| 6.49 | 0.0002 | 0.1 | 0.1 | 0.4 | 0.4 | 0.8 | 0.8 |
| 7.97 | 0.0016 | 1.1 | 1.3 | 3.3 | 3.4 | 6.0 | 5.9 |
| 10.50 | 0.0007 | 0.5 | 0.6 | 1.2 | 1.2 | 2.0 | 1.9 |
| 11.49 | 0.0002 | 0.2 | 0.2 | 0.3 | 0.3 | 0.6 | 0.5 |
| 11.69 | 0.0010 | 0.7 | 0.9 | 1.6 | 1.6 | 2.7 | 2.4 |
| 13.13 | 0.0015 | 1.2 | 1.4 | 2.4 | 2.2 | 3.9 | 3.3 |
| 13.85 | 0.0025 | 2.1 | 2.4 | 3.9 | 3.6 | 6.2 | 5.1 |
| 14.85 | 0.0012 | 1.0 | 1.2 | 1.8 | 1.7 | 2.9 | 2.3 |
| 16.41 | 0.0008 | 0.7 | 0.8 | 1.1 | 1.0 | 1.7 | 1.3 |
| 16.70 | 0.0020 | 1.8 | 2.1 | 2.9 | 2.6 | 4.4 | 3.4 |
| 18.14 | 0.0011 | 1.0 | 1.1 | 1.5 | 1.3 | 2.2 | 1.6 |
| 19.37 | 0.0037 | 3.5 | 4.0 | 5.1 | 4.5 | 7.3 | 5.4 |
| 19.88 | 0.0001 | 0.1 | 0.1 | 0.1 | 0.1 | 0.2 | 0.2 |
| 20.64 | 0.0008 | 0.8 | 0.9 | 1.1 | 1.0 | 1.6 | 1.1 |
| 21.22 | 0.0010 | 1.0 | 1.2 | 1.4 | 1.2 | 1.9 | 1.4 |
| 21.61 | 0.0007 | 0.6 | 0.7 | 0.9 | 0.8 | 1.2 | 0.9 |
| 22.34 | 0.0023 | 2.3 | 2.6 | 3.0 | 2.8 | 4.2 | 3.0 |
| 22.63 | 0.0036 | 3.5 | 4.0 | 4.6 | 4.2 | 6.4 | 4.5 |
| 23.06 | 0.0002 | 0.2 | 0.3 | 0.3 | 0.3 | 0.4 | 0.3 |
| 23.96 | 0.0011 | 1.1 | 1.3 | 1.4 | 1.3 | 1.9 | 1.3 |
| 24.86 | 0.0013 | 1.3 | 1.4 | 1.6 | 1.5 | 2.1 | 1.5 |
| 25.47 | 0.0023 | 2.3 | 2.7 | 2.9 | 2.7 | 3.8 | 2.7 |
| 26.79 | 0.0103 | 10.7 | 12.1 | 12.9 | 12.0 | 16.5 | 11.8 |
| 27.96 | 0.0008 | 0.8 | 0.9 | 1.0 | 0.9 | 1.2 | 0.9 |
| 28.22 | 0.0053 | 5.6 | 6.3 | 6.6 | 6.2 | 8.2 | 6.0 |
| 29.69 | 0.0040 | 4.3 | 4.9 | 5.0 | 4.7 | 6.1 | 4.5 |
| 29.98 | 0.0013 | 1.3 | 1.5 | 1.5 | 1.5 | 1.9 | 1.4 |
| 32.03 | 0.0031 | 3.4 | 3.8 | 3.8 | 3.7 | 4.6 | 3.5 |
| 34.59 | 0.0003 | 0.4 | 0.4 | 0.4 | 0.4 | 0.5 | 0.4 |
| 35.26 | 0.0003 | 0.3 | 0.3 | 0.3 | 0.3 | 0.4 | 0.3 |
| 37.99 | 0.0028 | 3.2 | 3.6 | 3.4 | 3.5 | 3.8 | 3.2 |
| 38.93 | 0.0004 | 0.5 | 0.6 | 0.5 | 0.6 | 0.6 | 0.5 |
| 40.47 | 0.0025 | 2.9 | 3.2 | 3.0 | 3.1 | 3.3 | 2.8 |
| 40.84 | 0.0006 | 0.7 | 0.7 | 0.7 | 0.7 | 0.8 | 0.7 |
| 42.09 | 0.0041 | 4.8 | 5.3 | 5.0 | 5.1 | 5.4 | 4.7 |
| 45.47 | 0.0030 | 3.7 | 4.0 | 3.7 | 3.9 | 3.9 | 3.6 |
| 46.18 | 0.0007 | 0.9 | 1.0 | 0.9 | 0.9 | 0.9 | 0.8 |
| 48.50 | 0.0021 | 2.6 | 2.8 | 2.6 | 2.7 | 2.7 | 2.5 |
| 58.17 | 0.0021 | 2.7 | 3.0 | 2.7 | 2.9 | 2.7 | 2.7 |
| 62.59 | 0.0001 | 0.1 | 0.2 | 0.1 | 0.2 | 0.1 | 0.1 |
| 63.80 | 0.0002 | 0.2 | 0.2 | 0.2 | 0.2 | 0.2 | 0.2 |
| 64.65 | 0.0021 | 2.8 | 3.0 | 2.8 | 3.0 | 2.7 | 2.7 |
| 66.05 | 0.0003 | 0.4 | 0.4 | 0.4 | 0.4 | 0.4 | 0.4 |
| 68.07 | 0.0009 | 1.3 | 1.4 | 1.2 | 1.3 | 1.2 | 1.2 |
| 69.74 | 0.0009 | 1.2 | 1.3 | 1.2 | 1.3 | 1.2 | 1.2 |
| 72.45 | 0.0117 | 15.8 | 17.0 | 15.6 | 16.7 | 14.8 | 15.5 |
| 74.80 | 0.0031 | 4.2 | 4.5 | 4.2 | 4.5 | 4.0 | 4.1 |
| 79.05 | 0.0325 | 44.6 | 47.9 | 44.1 | 47.2 | 41.6 | 44.0 |
| 81.09 | 0.0168 | 23.1 | 24.8 | 22.9 | 24.5 | 21.6 | 22.9 |
| 83.35 | 0.0237 | 32.9 | 35.2 | 32.5 | 34.8 | 30.6 | 32.6 |
| 87.88 | 0.0540 | 75.8 | 81.0 | 75.0 | 80.1 | 70.4 | 75.4 |
| Sum | 0.2197 | 278.4 | 302.8 | 297.1 | 307.1 | 316.7 | 301.4 |

Both edges move into the gap, so its shift is minus their sum. A band isn't parabolic over the whole sphere, so the sum is repeated with every mass halved and doubled, and the larger change is its error bar.

| T (K) | Shift of the gap (meV) | With the masses halved | Doubled | Error bar |
| --- | --- | --- | --- | --- |
| 0 | −581.3 | −492.9 | −658.5 | 88.4 |
| 300 | −604.3 | −536.9 | −648.5 | 67.3 |
| 600 | −618.0 | −603.5 | −593.5 | 24.6 |

Fröhlich's coupling constant, the sum of s e²k/2ħω averaged over directions, is 9.12 for holes and 11.88 for electrons with these masses. The carriers' calculation uses its own bands' thermally averaged masses and one effective phonon, so its constants differ.

### Thermal expansion

The gap's change with volume hasn't been calculated, so the shifts are at a fixed lattice.

### Error bars and the sum

The sampling error is the standard error over the patterns. The error from the choice of levels is the difference from the wide groups' mean shifts, of −129.5 meV at 0 K, −192.5 meV at 300 K and −263.6 meV at 600 K. The error from the size is the difference between the two supercells' wide groups at 300 K, |−192.5 − (−177.1)| = 15.4 meV, or that difference's standard error of 75.9 meV if it is more. It includes the smaller supercell's sampling noise and its coarser sum over the electrons' wave vectors, and tests no direction in which the two are equally long. At another temperature it is multiplied by the ratio of the wide groups' shifts, capped at 2. The error from the amplitudes is the shift times |1/√r − 1| at 0 K, and times |1/r − 1| above.

| T (K) | Sampling (meV) | Choice of levels (meV) | Supercell's size, by the wider groups (meV) | Amplitudes (meV) | In quadrature (meV) | DFT's restoring work over the harmonic one |
| --- | --- | --- | --- | --- | --- | --- |
| 0 | 23.0 | 93.4 | 51.1 | 17.8 | 110.4 | 1.18 |
| 300 | 38.7 | 121.3 | 75.9 | 51.4 | 156.9 | 1.20 |
| 600 | 70.5 | 187.5 | 104.0 | 81.2 | 239.8 | 1.22 |

The parts add up as follows, and their bars in quadrature.

| T (K) | In the supercell (meV) | By longer polar waves (meV) | In all (meV) |
| --- | --- | --- | --- |
| 0 | −223 ± 110 | −581 ± 88 | −804 ± 141 |
| 300 | −314 ± 157 | −604 ± 67 | −918 ± 171 |
| 600 | −451 ± 240 | −618 ± 25 | −1069 ± 241 |

Between 300 and 600 K the slope is (−1069 − (−918))/300 = −0.503 meV/K. The patterns' own slopes in the supercell are −0.498, −0.248 and −0.627 meV/K, with a standard error of 0.111. The errors from the levels, the size and the amplitudes change between those temperatures by 0.221, 0.094 and 0.099 meV/K, and all four in quadrature give ±0.282 meV/K.

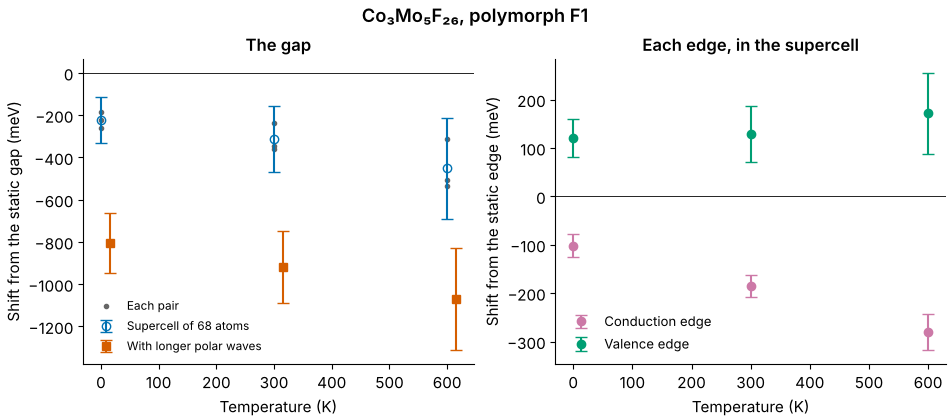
The gap's shift from its value with the atoms at rest, with its error bars (left), and each edge's shift in the main supercell, with its standard error (right). Points of one temperature are set a little apart.

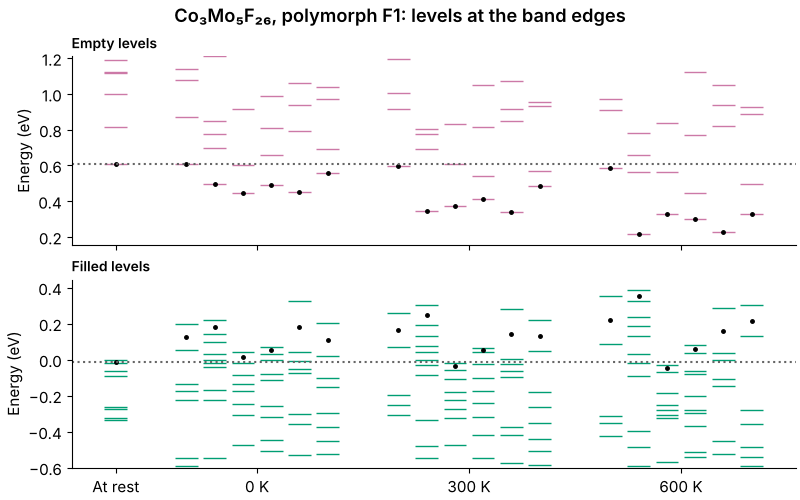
The levels at each band edge's wave vector in the main supercell, at rest and in each displaced arrangement that is used, measured from the highest filled level at rest. Black dots are the means that stand for the edges, and the dotted lines are those at rest.

### Limits

The whole shift at 0 K, at 300 K and at 600 K is larger than the gap at rest. The treatment assumes a shift that is small beside the gap, so such a value is only formal. It shows a strong coupling, and isn't a prediction that the gap closes.

Each supercell started afresh, with no control of the orbitals' filling. In 2 of the 3 pairs at 0 K the mean energy above rest exceeds half the restoring work, by up to 0.09 eV, so some runs may have another filling than the one at rest, which no bar covers.

No bar covers the functional's error in the coupling. Self-trapping, spin disorder and spin–orbit coupling are left out. Each edge is followed at one wave vector and in one spin, and another may pass it.

The valence edge lies among many close levels, so its outermost ones pick out whichever sites the displacements favour. Reversal doesn't cancel that, and it grows with the supercell. Its wider group moves by +28, +7 and −16 meV, which that edge's standard errors don't cover, and the error from the choice of levels is one-sided, towards a smaller shift.

The highest filled and the lowest empty level come within 0.15 eV of each other, or cross, in 1 of 6 arrangements at 0 K, 3 of 6 arrangements at 300 K and 4 of 6 arrangements at 600 K. They cross in 2 of 6 arrangements at 600 K, by up to 0.18 eV. The net moment is held fixed, so no electron can drop into a lower level of the other spin. So those rows are beyond what frozen displacements can describe well.

The phonons are those of the potential's own structure, whose atoms lie up to 0.17 Å from DFT's.

Fröhlich's coupling constant is 9.1 for holes and 11.9 for electrons, from the masses at the very edges and summed over all polar phonons (thermally averaged masses and one effective phonon, as used for mobility, give other values). The longer polar waves are taken only to lowest order, which no bar covers.

The longer polar waves' part is for a free electron and a free hole, and would be smaller for a bound pair. Its bar is from halving and doubling the masses. They come from a run without a U that started from parallel spins, so this state's own may lie outside that range.

Thermal expansion is left out.

### Wall time and hardware

Phonons by finite displacements in PET-MAD, supercells of 68 and 34 atoms: 72 s of wall time on 16 virtual x86-64 CPUs (AMD EPYC), loading included
VASP, r²SCAN+rVV10+U with spin, self-consistent supercell of 68 atoms: a median of 35 min of wall time each (23 to 155 over 19 runs, to the nearest minute), on 60 virtual x86-64 CPUs of shared hosts
VASP, r²SCAN+rVV10+U with spin, self-consistent supercell of 34 atoms: a median of 13 min of wall time each (11 to 15 over 5 runs, to the nearest minute), on 16 virtual x86-64 CPUs of shared hosts
VASP, r²SCAN+rVV10+U with spin, the cell of 34 atoms on a 5×3×2 mesh: 24 min of wall time on 60 virtual x86-64 CPUs

## Absorption with the atoms in motion, of Co3Mo5F26 in polymorph F1

Structure: F1-1 (P-1), 34 atoms; these results are for that ordering alone
Spins: collinear, with opposed sublattices (Co↑, Co↓, Co↑, Mo↑, Mo↓, Mo↑, Mo↓, Mo↓), held fully ordered at every temperature; U − J: Co 2.5 eV, Mo 1.3 eV, from the calculation of the Hubbard U

Displacing a supercell's atoms lets light drive transitions that the static crystal forbids, by momentum or by symmetry, and it shifts and smears the allowed ones. So the independent-particle spectrum of the main supercell of 68 atoms, from the calculation of the gap against temperature, is compared at rest and as displaced for 300 K. Each is VASP's, in r²SCAN+rVV10+U at the held density, on a 3×3×2 mesh of 9 distinct wave vectors, with Gaussians of 0.1 eV. It is used up to 4.62 eV, within which the empty bands cover every transition. The density comes from one wave vector and the mesh need not have the crystal's symmetry, so directions that should be alike can differ a little.

### At rest

The least gap on the mesh is 0.6162 eV. VASP printed these diagonal components:

```
  frequency dependent IMAGINARY DIELECTRIC FUNCTION (independent particle, no local field effects) density-density
     E(ev)      X         Y         Z
    0.000000   -0.000000   -0.000000   -0.000000
    0.100000    0.000000    0.000000    0.000000
    0.200000    0.000000    0.000000    0.000000
    0.300000    0.000000    0.000000    0.000000
    0.400000    0.000000    0.000000    0.000000
    0.500000    0.000000    0.000000    0.000000
    0.600000    0.000013    0.000004    0.000031
    0.700000    0.000424    0.000133    0.000986
    0.800000    0.002207    0.000961    0.005136
    0.900000    0.003395    0.003896    0.008287
    1.000000    0.004204    0.027073    0.010794
    1.100000    0.005903    0.109744    0.012095
    1.200000    0.009318    0.113285    0.012635
    1.300000    0.033060    0.179168    0.030809
    1.400000    0.098228    0.176704    0.046192
    1.500000    0.139934    0.080079    0.065948
    1.600000    0.213557    0.085018    0.195489
    1.700000    0.376184    0.071013    0.370896
    1.800000    0.301849    0.102999    0.290403
    1.900000    0.182807    0.117441    0.180163
    2.000000    0.288036    0.076709    0.270769
    2.100000    0.810611    0.076983    0.754969
    2.200000    0.889606    0.064857    0.826944
    2.300000    0.314707    0.035984    0.299438
    2.400000    0.110396    0.024221    0.235112
    2.500000    0.194417    0.023713    0.665331
    2.600000    0.229622    0.029897    0.708814
    2.700000    0.132204    0.028039    0.348622
    2.800000    0.125275    0.076921    0.300990
    2.900000    0.155676    0.115704    0.387831
    3.000000    0.190422    0.076575    0.450860
    3.100000    0.229659    0.078108    0.463737
    3.200000    0.306468    0.193759    0.551094
    3.300000    0.300834    0.443646    0.336719
    3.400000    0.149665    0.491757    0.138131
    3.500000    0.109011    0.616118    0.187949
    3.600000    0.132144    0.806953    0.287478
    3.700000    0.169139    0.542568    0.332149
    3.800000    0.199276    0.617663    0.384183
    3.900000    0.201124    0.736885    0.311425
    4.000000    0.225840    0.848142    0.236359
    4.100000    0.241981    0.812891    0.316149
    4.200000    0.356542    0.444777    0.501286
    4.300000    0.443496    0.320882    0.552280
    4.400000    0.397435    0.196962    0.546143
    4.500000    0.326905    0.079681    0.409451
    4.600000    0.349367    0.047243    0.413745
```

### At 300 K, pattern 1, forward

The least gap on the mesh is 0.3447 eV. VASP printed these diagonal components:

```
  frequency dependent IMAGINARY DIELECTRIC FUNCTION (independent particle, no local field effects) density-density
     E(ev)      X         Y         Z
    0.000000    0.000000   -0.000000   -0.000000
    0.100000    0.000000    0.000001    0.000000
    0.200000    0.000001    0.000013    0.000002
    0.300000    0.000001    0.000031    0.000006
    0.400000    0.000035    0.000026    0.000045
    0.500000    0.001174    0.000525    0.001385
    0.600000    0.006621    0.003394    0.007812
    0.700000    0.014947    0.016959    0.014486
    0.800000    0.028732    0.081817    0.021866
    0.900000    0.045256    0.203776    0.055175
    1.000000    0.082623    0.278811    0.084965
    1.100000    0.094616    0.142672    0.070965
    1.200000    0.195705    0.094448    0.142347
    1.300000    0.399151    0.123825    0.333962
    1.400000    0.297232    0.078491    0.249030
    1.500000    0.267680    0.056353    0.268763
    1.600000    0.354257    0.078273    0.374652
    1.700000    0.247664    0.097111    0.247321
    1.800000    0.236175    0.153658    0.226500
    1.900000    0.210724    0.150812    0.195158
    2.000000    0.348529    0.134217    0.321707
    2.100000    0.424948    0.139466    0.410060
    2.200000    0.223889    0.073845    0.297051
    2.300000    0.131230    0.053400    0.241973
    2.400000    0.065896    0.032412    0.127114
    2.500000    0.081813    0.040966    0.192767
    2.600000    0.163458    0.088431    0.265050
    2.700000    0.169309    0.125065    0.298085
    2.800000    0.212863    0.202792    0.337212
    2.900000    0.264520    0.233240    0.407433
    3.000000    0.309846    0.280725    0.599190
    3.100000    0.387901    0.357579    0.781643
    3.200000    0.336187    0.464668    0.635653
    3.300000    0.233041    0.387440    0.422747
    3.400000    0.243679    0.498062    0.400238
    3.500000    0.308857    0.689877    0.506496
    3.600000    0.320468    0.707610    0.589991
    3.700000    0.263030    0.666629    0.481233
    3.800000    0.291789    0.505651    0.441379
    3.900000    0.337162    0.319617    0.470011
    4.000000    0.343992    0.310642    0.425515
    4.100000    0.367037    0.412621    0.435826
    4.200000    0.345119    0.250812    0.459580
    4.300000    0.316333    0.152776    0.440945
    4.400000    0.300928    0.179963    0.409710
    4.500000    0.392922    0.247928    0.438816
    4.600000    0.538918    0.219023    0.629862
```

### At 300 K, pattern 1, reversed

The least gap on the mesh is 0.0667 eV. VASP printed these diagonal components:

```
  frequency dependent IMAGINARY DIELECTRIC FUNCTION (independent particle, no local field effects) density-density
     E(ev)      X         Y         Z
    0.000000    0.000000    0.000000   -0.000000
    0.100000    0.000021    0.000357    0.000036
    0.200000    0.000659    0.007680    0.001286
    0.300000    0.007490    0.030399    0.012465
    0.400000    0.014940    0.021334    0.022936
    0.500000    0.010937    0.004555    0.013563
    0.600000    0.022706    0.010866    0.006588
    0.700000    0.107592    0.028097    0.010550
    0.800000    0.197310    0.024939    0.021960
    0.900000    0.133857    0.059457    0.030947
    1.000000    0.073409    0.170806    0.054081
    1.100000    0.112873    0.149432    0.128058
    1.200000    0.199480    0.082926    0.230228
    1.300000    0.236795    0.120521    0.282688
    1.400000    0.279248    0.112136    0.323782
    1.500000    0.491288    0.224189    0.504736
    1.600000    0.392262    0.705297    0.411305
    1.700000    0.154538    0.903454    0.221752
    1.800000    0.163271    0.466120    0.204062
    1.900000    0.260601    0.336799    0.316688
    2.000000    0.311912    0.325827    0.421577
    2.100000    0.300789    0.429679    0.522580
    2.200000    0.374287    0.572141    0.756112
    2.300000    0.471278    0.413910    0.800179
    2.400000    0.408913    0.185330    0.612751
    2.500000    0.328675    0.136398    0.562258
    2.600000    0.231156    0.105573    0.471002
    2.700000    0.163370    0.203519    0.321542
    2.800000    0.162119    0.158738    0.320501
    2.900000    0.140968    0.157814    0.272027
    3.000000    0.097430    0.178182    0.168438
    3.100000    0.093765    0.095419    0.173340
    3.200000    0.122236    0.147628    0.226266
    3.300000    0.149087    0.308040    0.228159
    3.400000    0.184900    0.384587    0.228156
    3.500000    0.226358    0.252886    0.308005
    3.600000    0.295145    0.228968    0.405876
    3.700000    0.274018    0.237489    0.327570
    3.800000    0.247875    0.294007    0.305265
    3.900000    0.258328    0.486367    0.336915
    4.000000    0.284552    0.369168    0.359911
    4.100000    0.381806    0.281777    0.472425
    4.200000    0.385291    0.460997    0.475244
    4.300000    0.346199    0.464775    0.459067
    4.400000    0.491587    0.405971    0.691209
    4.500000    0.578189    0.533493    0.771408
    4.600000    0.573489    0.551600    0.679491
```

### At 300 K, pattern 2, forward

The least gap on the mesh is 0.1275 eV. VASP printed these diagonal components:

```
  frequency dependent IMAGINARY DIELECTRIC FUNCTION (independent particle, no local field effects) density-density
     E(ev)      X         Y         Z
    0.000000   -0.000000    0.000000   -0.000000
    0.100000    0.046642    0.672643    0.109047
    0.200000    0.077437    1.133836    0.240810
    0.300000    0.053839    0.504150    0.149560
    0.400000    0.075268    0.640824    0.207933
    0.500000    0.151000    0.669602    0.188277
    0.600000    0.124965    0.130231    0.099470
    0.700000    0.037122    0.100627    0.040208
    0.800000    0.034923    0.076164    0.023138
    0.900000    0.049746    0.065713    0.015808
    1.000000    0.039422    0.101902    0.023639
    1.100000    0.081678    0.114509    0.043896
    1.200000    0.181614    0.119580    0.070080
    1.300000    0.187854    0.114063    0.091278
    1.400000    0.139107    0.087613    0.095777
    1.500000    0.180646    0.060111    0.131805
    1.600000    0.224460    0.059203    0.183855
    1.700000    0.229592    0.067602    0.221214
    1.800000    0.175057    0.076823    0.201082
    1.900000    0.150099    0.066076    0.161276
    2.000000    0.149594    0.097089    0.214819
    2.100000    0.166495    0.152551    0.351780
    2.200000    0.177376    0.100390    0.412146
    2.300000    0.178822    0.050195    0.388541
    2.400000    0.182939    0.043052    0.347205
    2.500000    0.284961    0.059693    0.468661
    2.600000    0.328158    0.072294    0.471458
    2.700000    0.250595    0.056010    0.391672
    2.800000    0.265860    0.038986    0.441385
    2.900000    0.339083    0.033765    0.649133
    3.000000    0.300806    0.044027    0.616590
    3.100000    0.207857    0.056414    0.329450
    3.200000    0.195946    0.075767    0.276538
    3.300000    0.217118    0.123772    0.345910
    3.400000    0.224229    0.257126    0.354131
    3.500000    0.166287    0.428491    0.284123
    3.600000    0.152035    0.613535    0.236900
    3.700000    0.228358    0.521324    0.377164
    3.800000    0.311496    0.584139    0.482438
    3.900000    0.320974    0.451149    0.503358
    4.000000    0.331241    0.509076    0.429195
    4.100000    0.348528    0.650274    0.428980
    4.200000    0.370950    0.532697    0.468135
    4.300000    0.444192    0.491867    0.526704
    4.400000    0.423499    0.593609    0.505995
    4.500000    0.482890    0.458000    0.480363
    4.600000    0.571812    0.387158    0.508802
```

### At 300 K, pattern 2, reversed

The least gap on the mesh is 0.3256 eV. VASP printed these diagonal components:

```
  frequency dependent IMAGINARY DIELECTRIC FUNCTION (independent particle, no local field effects) density-density
     E(ev)      X         Y         Z
    0.000000    0.000000    0.000000   -0.000000
    0.100000    0.000018    0.000030    0.000020
    0.200000    0.000012    0.000012    0.000013
    0.300000    0.000002    0.000004    0.000002
    0.400000    0.000010    0.000264    0.000030
    0.500000    0.000495    0.015641    0.001338
    0.600000    0.007052    0.163409    0.019413
    0.700000    0.033038    0.419845    0.085008
    0.800000    0.087896    0.420642    0.123112
    0.900000    0.147157    0.277450    0.160510
    1.000000    0.143324    0.136805    0.163127
    1.100000    0.206928    0.065291    0.198069
    1.200000    0.341020    0.133943    0.334349
    1.300000    0.527525    0.178039    0.506829
    1.400000    0.676778    0.138443    0.602477
    1.500000    0.567853    0.189730    0.556671
    1.600000    0.379311    0.195780    0.391779
    1.700000    0.336170    0.183801    0.362718
    1.800000    0.441442    0.141142    0.419798
    1.900000    0.421973    0.138652    0.439251
    2.000000    0.249527    0.247447    0.317133
    2.100000    0.219457    0.460780    0.388282
    2.200000    0.230885    0.431638    0.470597
    2.300000    0.219588    0.396967    0.386471
    2.400000    0.166044    0.384475    0.372640
    2.500000    0.103670    0.300884    0.262664
    2.600000    0.095412    0.260892    0.218481
    2.700000    0.095842    0.264408    0.211569
    2.800000    0.117195    0.402568    0.220869
    2.900000    0.145547    0.304929    0.274398
    3.000000    0.164961    0.270637    0.326807
    3.100000    0.163555    0.402114    0.380162
    3.200000    0.182280    0.424260    0.415961
    3.300000    0.180920    0.506130    0.316368
    3.400000    0.209893    0.571776    0.324474
    3.500000    0.268025    0.538664    0.437089
    3.600000    0.240801    0.445995    0.413475
    3.700000    0.236754    0.388001    0.353112
    3.800000    0.220802    0.489754    0.315820
    3.900000    0.323799    0.537102    0.387873
    4.000000    0.534684    0.486520    0.550075
    4.100000    0.537320    0.440435    0.580127
    4.200000    0.398201    0.394247    0.460379
    4.300000    0.417289    0.303338    0.475463
    4.400000    0.624051    0.216466    0.694745
    4.500000    0.713142    0.167231    0.853376
    4.600000    0.681108    0.170394    0.839224
```

### The onset and the weight

VASP's data file has the same curves more finely. Averaged over the three directions, over steps of 0.02 eV, and over each pair of arrangements, they are:

```
E (eV), at rest, pattern 1, pattern 2
0.02 0.0000 0.0000 0.0233
0.04 0.0000 0.0000 0.0481
0.06 0.0000 0.0000 0.0753
0.08 0.0000 0.0000 0.1055
0.10 0.0000 0.0001 0.1381
0.12 0.0000 0.0001 0.1712
0.14 0.0000 0.0003 0.2019
0.16 0.0000 0.0005 0.2262
0.18 0.0000 0.0010 0.2402
0.20 0.0000 0.0016 0.2411
0.22 0.0000 0.0026 0.2286
0.24 0.0000 0.0038 0.2049
0.26 0.0000 0.0052 0.1745
0.28 0.0000 0.0068 0.1437
0.30 0.0000 0.0084 0.1186
0.32 0.0000 0.0097 0.1037
0.34 0.0000 0.0106 0.1014
0.36 0.0000 0.0109 0.1113
0.38 0.0000 0.0106 0.1305
0.40 0.0000 0.0098 0.1539
0.42 0.0000 0.0088 0.1757
0.44 0.0000 0.0077 0.1903
0.46 0.0000 0.0066 0.1943
0.48 0.0000 0.0058 0.1871
0.50 0.0000 0.0054 0.1707
0.52 0.0000 0.0053 0.1495
0.54 0.0000 0.0056 0.1279
0.56 0.0000 0.0063 0.1097
0.58 0.0000 0.0077 0.0972
0.60 0.0000 0.0097 0.0911
0.62 0.0000 0.0125 0.0908
0.64 0.0001 0.0162 0.0951
0.66 0.0001 0.0207 0.1023
0.68 0.0003 0.0261 0.1109
0.70 0.0005 0.0321 0.1192
0.72 0.0008 0.0386 0.1258
0.74 0.0012 0.0453 0.1297
0.76 0.0017 0.0517 0.1310
0.78 0.0022 0.0575 0.1299
0.80 0.0028 0.0627 0.1276
0.82 0.0033 0.0673 0.1251
0.84 0.0037 0.0716 0.1232
0.86 0.0041 0.0762 0.1218
0.88 0.0046 0.0816 0.1208
0.90 0.0052 0.0882 0.1193
0.92 0.0060 0.0959 0.1170
0.94 0.0071 0.1042 0.1135
0.96 0.0087 0.1124 0.1092
0.98 0.0109 0.1193 0.1049
1.00 0.0141 0.1239 0.1015
1.02 0.0184 0.1257 0.0999
1.04 0.0238 0.1248 0.1006
1.06 0.0301 0.1220 0.1040
1.08 0.0367 0.1187 0.1100
1.10 0.0425 0.1166 0.1186
1.12 0.0466 0.1170 0.1295
1.14 0.0485 0.1211 0.1430
1.16 0.0482 0.1292 0.1590
1.18 0.0466 0.1416 0.1772
1.20 0.0452 0.1577 0.1968
1.22 0.0457 0.1770 0.2163
1.24 0.0495 0.1979 0.2343
1.26 0.0572 0.2186 0.2491
1.28 0.0682 0.2365 0.2601
1.30 0.0810 0.2490 0.2674
1.32 0.0933 0.2543 0.2721
1.34 0.1030 0.2521 0.2757
1.36 0.1086 0.2438 0.2796
1.38 0.1096 0.2328 0.2845
1.40 0.1069 0.2237 0.2900
1.42 0.1021 0.2209 0.2949
1.44 0.0972 0.2277 0.2973
1.46 0.0938 0.2449 0.2960
1.48 0.0930 0.2710 0.2903
1.50 0.0955 0.3022 0.2810
1.52 0.1017 0.3332 0.2698
1.54 0.1116 0.3595 0.2588
1.56 0.1254 0.3775 0.2495
1.58 0.1432 0.3859 0.2430
1.60 0.1649 0.3856 0.2392
1.62 0.1893 0.3781 0.2373
1.64 0.2148 0.3654 0.2363
1.66 0.2390 0.3494 0.2354
1.68 0.2589 0.3312 0.2345
1.70 0.2722 0.3120 0.2336
1.72 0.2773 0.2929 0.2332
1.74 0.2743 0.2754 0.2339
1.76 0.2642 0.2606 0.2360
1.78 0.2492 0.2493 0.2391
1.80 0.2317 0.2419 0.2425
1.82 0.2139 0.2378 0.2451
1.84 0.1971 0.2366 0.2455
1.86 0.1822 0.2375 0.2431
1.88 0.1698 0.2404 0.2375
1.90 0.1604 0.2453 0.2295
1.92 0.1549 0.2527 0.2206
1.94 0.1550 0.2630 0.2126
1.96 0.1629 0.2765 0.2078
1.98 0.1812 0.2927 0.2076
2.00 0.2128 0.3106 0.2129
2.02 0.2592 0.3285 0.2237
2.04 0.3203 0.3446 0.2387
2.06 0.3930 0.3573 0.2561
2.08 0.4714 0.3660 0.2738
2.10 0.5467 0.3711 0.2897
2.12 0.6089 0.3736 0.3018
2.14 0.6487 0.3751 0.3093
2.16 0.6599 0.3769 0.3117
2.18 0.6402 0.3796 0.3094
2.20 0.5924 0.3828 0.3037
2.22 0.5234 0.3854 0.2961
2.24 0.4425 0.3854 0.2880
2.26 0.3594 0.3805 0.2808
2.28 0.2825 0.3694 0.2748
2.30 0.2177 0.3517 0.2701
2.32 0.1681 0.3286 0.2662
2.34 0.1347 0.3028 0.2625
2.36 0.1169 0.2775 0.2584
2.38 0.1138 0.2556 0.2539
2.40 0.1240 0.2391 0.2494
2.42 0.1458 0.2285 0.2456
2.44 0.1772 0.2231 0.2431
2.46 0.2151 0.2216 0.2426
2.48 0.2556 0.2223 0.2440
2.50 0.2940 0.2238 0.2468
2.52 0.3256 0.2250 0.2497
2.54 0.3461 0.2252 0.2514
2.56 0.3525 0.2244 0.2508
2.58 0.3440 0.2228 0.2472
2.60 0.3221 0.2208 0.2410
2.62 0.2906 0.2186 0.2330
2.64 0.2546 0.2167 0.2246
2.66 0.2198 0.2150 0.2174
2.68 0.1907 0.2139 0.2129
2.70 0.1702 0.2136 0.2119
2.72 0.1588 0.2146 0.2147
2.74 0.1551 0.2172 0.2208
2.76 0.1567 0.2214 0.2291
2.78 0.1614 0.2267 0.2385
2.80 0.1678 0.2323 0.2478
2.82 0.1756 0.2372 0.2566
2.84 0.1851 0.2408 0.2652
2.86 0.1961 0.2430 0.2738
2.88 0.2080 0.2445 0.2826
2.90 0.2196 0.2461 0.2910
2.92 0.2293 0.2487 0.2978
2.94 0.2360 0.2528 0.3014
2.96 0.2394 0.2583 0.3007
2.98 0.2400 0.2650 0.2956
3.00 0.2393 0.2723 0.2872
3.02 0.2386 0.2801 0.2776
3.04 0.2393 0.2883 0.2686
3.06 0.2422 0.2969 0.2619
3.08 0.2481 0.3060 0.2580
3.10 0.2574 0.3149 0.2567
3.12 0.2705 0.3227 0.2572
3.14 0.2875 0.3281 0.2584
3.16 0.3076 0.3300 0.2597
3.18 0.3293 0.3279 0.2607
3.20 0.3502 0.3219 0.2618
3.22 0.3673 0.3133 0.2634
3.24 0.3780 0.3037 0.2660
3.26 0.3804 0.2953 0.2700
3.28 0.3742 0.2898 0.2753
3.30 0.3600 0.2883 0.2818
3.32 0.3403 0.2909 0.2891
3.34 0.3176 0.2969 0.2972
3.36 0.2949 0.3049 0.3058
3.38 0.2751 0.3140 0.3147
3.40 0.2603 0.3233 0.3236
3.42 0.2524 0.3328 0.3319
3.44 0.2527 0.3430 0.3392
3.46 0.2619 0.3545 0.3453
3.48 0.2797 0.3677 0.3501
3.50 0.3046 0.3821 0.3537
3.52 0.3337 0.3967 0.3561
3.54 0.3628 0.4096 0.3570
3.56 0.3873 0.4193 0.3563
3.58 0.4031 0.4243 0.3540
3.60 0.4082 0.4244 0.3504
3.62 0.4027 0.4198 0.3465
3.64 0.3895 0.4114 0.3434
3.66 0.3730 0.4004 0.3426
3.68 0.3579 0.3879 0.3451
3.70 0.3484 0.3750 0.3510
3.72 0.3468 0.3632 0.3599
3.74 0.3533 0.3536 0.3707
3.76 0.3664 0.3475 0.3820
3.78 0.3832 0.3456 0.3923
3.80 0.4002 0.3479 0.4006
3.82 0.4142 0.3532 0.4065
3.84 0.4227 0.3597 0.4105
3.86 0.4251 0.3654 0.4133
3.88 0.4222 0.3684 0.4164
3.90 0.4165 0.3678 0.4209
3.92 0.4115 0.3641 0.4276
3.94 0.4101 0.3586 0.4368
3.96 0.4142 0.3530 0.4482
3.98 0.4238 0.3494 0.4608
4.00 0.4368 0.3492 0.4734
4.02 0.4502 0.3530 0.4847
4.04 0.4604 0.3605 0.4936
4.06 0.4651 0.3706 0.4990
4.08 0.4635 0.3816 0.5004
4.10 0.4569 0.3918 0.4973
4.12 0.4479 0.3995 0.4899
4.14 0.4396 0.4038 0.4787
4.16 0.4343 0.4044 0.4650
4.18 0.4327 0.4016 0.4506
4.20 0.4343 0.3960 0.4376
4.22 0.4374 0.3888 0.4283
4.24 0.4404 0.3807 0.4240
4.26 0.4420 0.3730 0.4254
4.28 0.4415 0.3668 0.4322
4.30 0.4387 0.3636 0.4433
4.32 0.4333 0.3645 0.4572
4.34 0.4249 0.3702 0.4722
4.36 0.4133 0.3807 0.4866
4.38 0.3983 0.3956 0.4994
4.40 0.3800 0.4133 0.5096
4.42 0.3591 0.4323 0.5169
4.44 0.3363 0.4508 0.5217
4.46 0.3132 0.4676 0.5244
4.48 0.2913 0.4819 0.5255
4.50 0.2723 0.4936 0.5258
4.52 0.2580 0.5032 0.5257
4.54 0.2499 0.5113 0.5255
4.56 0.2490 0.5185 0.5254
4.58 0.2559 0.5254 0.5257
```

Each is summed from zero, a row standing for 0.01 eV on either side, and the table gives the photon energy by which the area reaches each value. Areas are used since the mesh leaves spikes in the curve itself.

| Area under ε₂ from zero (eV) | Reached at rest by (eV) | At 300 K, pattern 1 (eV) | At 300 K, pattern 2 (eV) | Shift (meV) |
| --- | --- | --- | --- | --- |
| 0.01 | 1.226 | 0.805 | 0.123 | −762 ± 341 |
| 0.03 | 1.453 | 1.017 | 0.213 | −838 ± 402 |
| 0.1 | 1.821 | 1.409 | 0.717 | −758 ± 346 |
| 0.3 | 2.483 | 2.081 | 1.743 | −571 ± 169 |

The area in each window, in eV, shows how the motion changes the absorption there.

| Window (eV) | At rest | At 300 K |
| --- | --- | --- |
| 0.0 to 0.5 | 0.0000 | 0.0389 ± 0.0366 |
| 0.5 to 1.0 | 0.0014 | 0.0421 ± 0.0165 |
| 1.0 to 1.5 | 0.0330 | 0.1008 ± 0.0060 |
| 1.5 to 2.0 | 0.0970 | 0.1341 ± 0.0157 |
| 2.0 to 2.5 | 0.1734 | 0.1482 ± 0.0137 |
| 2.5 to 3.0 | 0.1162 | 0.1212 ± 0.0053 |
| 3.0 to 3.5 | 0.1487 | 0.1506 ± 0.0067 |
| 3.5 to 4.0 | 0.1950 | 0.1909 ± 0.0023 |
| 4.0 to 4.5 | 0.2078 | 0.2188 ± 0.0205 |

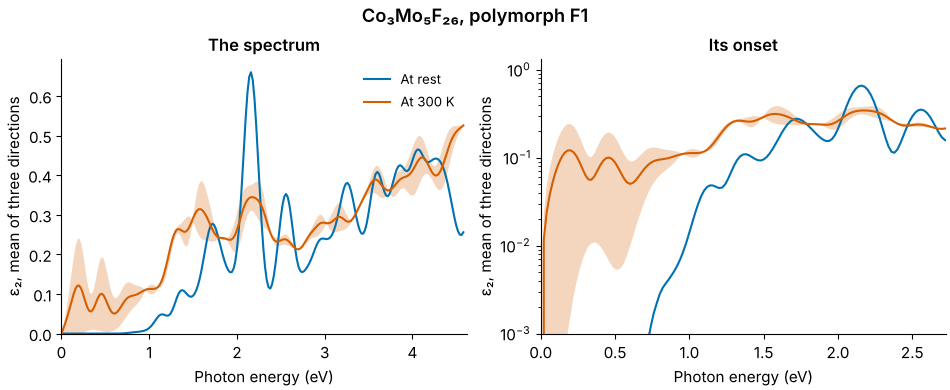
The imaginary part of the permittivity in a supercell of 68 atoms, at rest and displaced as at 300 K, on a linear and a logarithmic scale. The shading spans the two pairs of arrangements. Both curves have the same Gaussian smearing of 0.1 eV.

### Limits

In 2 of the 4 displaced arrangements the gap closes to 0.2 eV or less. Transitions across it, and among the levels that the smearing partly fills, give the weight near zero energy, which is beyond what frozen displacements can describe. The shifts count that weight, so those of the smallest areas are only formal, and their bars don't cover this.

The mesh's least gap at rest is 0.62 eV, against 0.61 eV at the wave vectors where the gap's shift is followed. A mesh this coarse can leave false peaks in either curve, and no finer one was tried.

The smallest areas can follow the smearing's tail and each arrangement's outermost levels, whose least gaps on the mesh are 0.34, 0.07, 0.13 and 0.33 eV. Those depend on the supercell's size, so these shifts aren't the gap's.

Electrons and holes don't interact, the gap is that of r²SCAN+rVV10+U, and spin–orbit coupling, thermal expansion and polar waves longer than the supercell are left out.

The bars are half the difference between two pairs of arrangements, and at least one in the last digit. They cover sampling alone, and two pairs can agree by chance.

The displacements are those of PET-MAD's harmonic phonons, and DFT's restoring work on them is 1.20 times the harmonic one.

### Wall time and hardware

VASP, r²SCAN+rVV10+U with spin, self-consistent density and optical spectrum of a supercell of 68 atoms: a median of 50 min of wall time each (38 to 79 over 5 runs, to the nearest minute), on 60 virtual x86-64 CPUs of shared hosts, with one rank on each or on every other one

Further known sources of error: a numerical error that none of the above covers.
